# Simulated properties of Mg5Zn8Sn5O4F28, polymorph F1 (part 1 of 4)

The nominal charges in Mg5Zn8Sn5O4F28 are Mg +2, Zn +2, Sn +2, O -2 and F -1. A structure search gave the polymorphs and their orderings their names. “The learned potential” is the interatomic potential of that search. PET-MAD and PET-OMat are open learned potentials, and are named wherever they're used. These logs supplement a report on the compound, whose other calculations supply the inputs that aren't derived here.

F1-1, one ordering of polymorph F1, as relaxed in r²SCAN+rVV10 with no U, in fractional coordinates:
P1; a 6.460, b 9.990, c 10.483, α 70.9, β 89.7, γ 84.8
Mg 0.406 0.332 0.203
Mg 0.893 0.339 0.046
Mg 0.447 0.999 0.168
Mg 0.450 0.957 0.889
Mg 0.950 0.001 0.016
Zn 0.935 0.017 0.320
Zn 0.408 0.328 0.883
Zn 0.660 0.649 0.764
Zn 0.670 0.668 0.126
Zn 0.429 0.969 0.473
Zn 0.900 0.355 0.737
Zn 0.877 0.388 0.333
Zn 0.608 0.638 0.441
Sn 0.838 0.025 0.669
Sn 0.226 0.631 0.946
Sn 0.326 0.318 0.559
Sn 0.092 0.681 0.284
Sn 0.197 0.609 0.645
O 0.796 0.596 0.314
O 0.413 0.541 0.823
O 0.362 0.539 0.501
O 0.193 0.372 0.728
F 0.855 0.503 0.110
F 0.869 0.486 0.866
F 0.600 0.331 0.344
F 0.200 0.372 0.044
F 0.398 0.127 0.274
F 0.406 0.117 0.972
F 0.746 0.020 0.160
F 0.934 0.224 0.239
F 0.847 0.804 0.732
F 0.436 0.544 0.121
F 0.595 0.314 0.055
F 0.155 0.960 0.889
F 0.478 0.845 0.090
F 0.473 0.771 0.603
F 0.945 0.207 0.946
F 0.528 0.749 0.904
F 0.184 0.392 0.310
F 0.767 0.562 0.616
F 0.739 0.995 0.885
F 0.715 0.017 0.466
F 0.501 0.004 0.690
F 0.627 0.293 0.748
F 0.912 0.795 0.090
F 0.937 0.807 0.389
F 0.962 0.338 0.532
F 0.483 0.845 0.347
F 0.135 0.004 0.474
F 0.142 0.981 0.171
Mg has 6 F at 1.91–2.05 Å; Zn has 4 to 6 O/F at 1.90–2.28 Å (uncounted ones from 2.21); Sn has 3 or 4 O/F at 2.09–2.35 Å.
By those neighbours, the Mg polyhedra share corners and edges with one another and form chains; the Zn polyhedra share corners and edges with one another and form sheets; the Sn polyhedra share corners and edges with one another and form isolated groups. All the bonds between cations and anions together form a three-dimensional network.

A calculation below may use another cell or other axes, or relax the structure again.

## Charges and bonding of Mg5Zn8Sn5O4F28 in polymorph F1

Values are for ordering F1-1 (P1) alone. It stands for 100% of this polymorph's weight at 300 K, which includes any orderings that have no DFT of their own.

Bader's analysis divides space at the surfaces across which the electron density has no gradient, so that each nucleus has a basin. The basins were found in the density of all electrons, rebuilt from the projector-augmented waves, with the weights of Yu and Trinkle in critic2. The smooth valence density was then added up in them, since a grid can't resolve the cusps at the nuclei.

The cell has 50 atoms, and these vectors in Å, which fix the axes x, y and z and all fractional coordinates: a₁ = (6.4601, -0.0168, -0.0113); a₂ = (0.9391, 9.9458, -0.0155); a₃ = (0.0792, 3.4514, 9.8983). The density is that of r²SCAN+rVV10 in VASP at 600 eV, on a 3×2×2 mesh of k-points, and is tabulated on a grid of 108×180×180 points.

```
       N       E                     dE             d eps       ncg     rms          rms(c)
DAV:   1    -0.448101397091E+03   -0.44810E+03   -0.79223E+00  6816   0.377E+01    0.275E+00
DAV:   2    -0.448039956014E+03    0.61441E-01   -0.19693E+00  5712   0.338E+01    0.134E+00
DAV:   3    -0.448088082382E+03   -0.48126E-01   -0.92259E-01  6144   0.169E+01    0.880E-01
DAV:   4    -0.448179306271E+03   -0.91224E-01   -0.97642E-01  7168   0.861E+00    0.759E-01
DAV:   5    -0.448190408753E+03   -0.11102E-01   -0.11701E-01  7800   0.265E+00    0.698E-01
DAV:   6    -0.448192439599E+03   -0.20308E-02   -0.14055E-02  7776   0.110E+00    0.500E-01
DAV:   7    -0.448191124477E+03    0.13151E-02   -0.11853E-02  7616   0.837E-01    0.177E-01
DAV:   8    -0.448190598028E+03    0.52645E-03   -0.11721E-03  5832   0.744E-01    0.136E-01
DAV:   9    -0.448190769211E+03   -0.17118E-03   -0.15220E-03  6992   0.431E-01    0.713E-02
DAV:  10    -0.448190774408E+03   -0.51965E-05   -0.26480E-04  6520   0.179E-01    0.501E-02
DAV:  11    -0.448190844726E+03   -0.70318E-04   -0.27563E-05  3112   0.158E-01    0.294E-02
DAV:  12    -0.448190832463E+03    0.12262E-04   -0.42257E-05  3192   0.888E-02
   1 F= -.44819083E+03 E0= -.44819083E+03  d E =-.169779E-18
```

This is critic2's table, with the atoms in order of atomic number. Volumes are in bohr³, each of 0.14818 Å³. The last column has the valence electrons in each basin, and the columns cp, ncp and mult, which label the sites, aren't used. Nor are Pop and Lap, the sums of the whole density and its Laplacian, which the cusps spoil.

```
* Integrated atomic properties
# Integrable properties 1 to 4
# Id   cp   ncp   Name  Z   mult     Volume            Pop             Lap          electrons
  1    1    1      O    8   --   8.69767745E+01  9.26576646E+00  1.75645423E+00  7.26438342E+00
  2    2    2      O    8   --   8.33836462E+01  9.26992915E+00  4.46664788E+00  7.28004548E+00
  3    3    3      O    8   --   9.70201852E+01  9.35997372E+00  4.63477651E-01  7.29928388E+00
  4    4    4      O    8   --   8.78535250E+01  9.34273172E+00  9.02884963E-03  7.28226543E+00
  5    5    5      F    9   --   8.51746836E+01  9.79484752E+00  4.50519221E-02  7.81617641E+00
  6    6    6      F    9   --   8.39623509E+01  9.82888233E+00  1.11534189E-01  7.81484604E+00
  7    7    7      F    9   --   9.71471970E+01  9.82212738E+00 -8.02388460E-01  7.81177868E+00
  8    8    8      F    9   --   8.65338160E+01  9.86795195E+00 -2.10997523E-01  7.84309927E+00
  9    9    9      F    9   --   9.44323992E+01  9.93201028E+00 -6.64205983E-01  7.83763130E+00
  10   10   10     F    9   --   9.32019787E+01  9.95457299E+00  2.91074312E+00  7.82697013E+00
  11   11   11     F    9   --   8.85092236E+01  9.81695137E+00 -1.88195120E-01  7.83188034E+00
  12   12   12     F    9   --   8.97840807E+01  9.82340323E+00 -7.18172678E-02  7.79690946E+00
  13   13   13     F    9   --   9.83125462E+01  9.75259796E+00 -5.11869858E-02  7.78260164E+00
  14   14   14     F    9   --   8.43340261E+01  9.88372454E+00 -2.06277418E-01  7.80523827E+00
  15   15   15     F    9   --   8.92540262E+01  9.85436610E+00 -2.70303661E+00  7.83810262E+00
  16   16   16     F    9   --   1.09227800E+02  9.89747543E+00 -1.35213161E-01  7.86924085E+00
  17   17   17     F    9   --   8.57381814E+01  9.84017216E+00 -3.03030478E-01  7.82789300E+00
  18   18   18     F    9   --   8.66888498E+01  9.77826088E+00  1.08253213E-02  7.79024382E+00
  19   19   19     F    9   --   9.46942796E+01  9.88745908E+00  2.52408706E-01  7.84266530E+00
  20   20   20     F    9   --   8.67792137E+01  9.89124919E+00 -8.31695881E-01  7.82085877E+00
  21   21   21     F    9   --   8.88515109E+01  9.84111024E+00  1.12141382E+00  7.82302595E+00
  22   22   22     F    9   --   8.44390446E+01  9.87610628E+00 -2.42228714E-01  7.78433084E+00
  23   23   23     F    9   --   8.63352051E+01  9.85410973E+00  5.76606440E-02  7.83781037E+00
  24   24   24     F    9   --   8.81738533E+01  9.82845942E+00  1.78321613E-01  7.76717107E+00
  25   25   25     F    9   --   9.97172444E+01  9.87595890E+00  1.96368107E-01  7.83143430E+00
  26   26   26     F    9   --   9.21485154E+01  9.75159214E+00  4.29532280E-01  7.78025770E+00
  27   27   27     F    9   --   8.65997860E+01  9.79698079E+00 -9.53706842E-03  7.81794209E+00
  28   28   28     F    9   --   9.28076656E+01  9.79427222E+00  1.50537760E-01  7.77908558E+00
  29   29   29     F    9   --   9.62086419E+01  9.84304662E+00  1.88985203E+00  7.80913297E+00
  30   30   30     F    9   --   8.89748552E+01  9.81167734E+00  3.58566634E-01  7.80789495E+00
  31   31   31     F    9   --   1.02922907E+02  9.74248506E+00 -5.01883782E-02  7.76945122E+00
  32   32   32     F    9   --   8.87143188E+01  9.83851561E+00  1.93487826E-01  7.84312929E+00
  33   33   33     Mg   12  --   3.12543070E+01  1.01960115E+01  2.57186230E+00  2.79139619E-01
  34   34   34     Mg   12  --   3.05801854E+01  1.01142859E+01  2.58173466E-02  2.83668154E-01
  35   35   35     Mg   12  --   3.06084488E+01  1.02113042E+01  1.10945048E+00  2.82945251E-01
  36   36   36     Mg   12  --   3.20175532E+01  1.01548517E+01 -3.46448809E+00  2.79293930E-01
  37   37   37     Mg   12  --   3.09447676E+01  1.01500594E+01 -5.96704578E-02  2.80947850E-01
  38   38   38     Zn   30  --   5.99406128E+01  2.96602957E+01 -6.16426240E-01  1.04871122E+01
  39   39   39     Zn   30  --   6.23834858E+01  4.54419615E+01 -3.24935193E+00  1.05517938E+01
  40   40   40     Zn   30  --   6.06016301E+01  2.74895427E+01  1.30562740E-02  1.05249506E+01
  41   41   41     Zn   30  --   6.33419711E+01  2.77124531E+01  1.42666875E-01  1.05322553E+01
  42   42   42     Zn   30  --   6.51157899E+01  2.74218627E+01 -4.96064746E-01  1.05059649E+01
  43   43   43     Zn   30  --   6.51879450E+01  2.78453401E+01 -1.29435231E+00  1.05659780E+01
  44   44   44     Zn   30  --   6.23136270E+01  2.94361258E+01 -2.59387151E+00  1.05379775E+01
  45   45   45     Zn   30  --   7.16698961E+01  2.77699749E+01  1.74205875E-01  1.06101558E+01
  46   46   46     Sn   50  --   1.48903672E+02  4.66445223E+01 -2.61304330E-01  1.23704414E+01
  47   47   47     Sn   50  --   1.44093614E+02  4.67884366E+01  3.64396942E-01  1.24747594E+01
  48   48   48     Sn   50  --   1.52598995E+02  4.71331289E+01 -7.03699496E-01  1.24912440E+01
  49   49   49     Sn   50  --   1.38487949E+02  4.74916755E+01  4.54159375E-01  1.24634614E+01
  50   50   50     Sn   50  --   1.40031749E+02  4.71794319E+01 -2.48299901E-01  1.25451364E+01
------------------------------------------------------------------------------------------------
  Sum                            4.29497853E+03  8.41560032E+02 -6.78554435E-12  3.96000006E+02
```

critic2 took 23.9 s, reading the grids included, with 16 threads (AMD EPYC).

The basins hold 396.000 of the cell's 396 valence electrons, and fill 636.45 of its 636.45 Å³. An atom's charge is the valence count that the calculation gives it, less the electrons N in its basin. Its radius is that of a sphere of the basin's volume.

| Site | Atoms | Fractional position | Valence | N | Charge (e) | Volume (Å³) | Radius (Å) |
| --- | --- | --- | --- | --- | --- | --- | --- |
| Mg1 | 1 | 0.406 0.332 0.203 | 2 | 0.279 | +1.721 | 4.63 | 1.03 |
| Mg2 | 1 | 0.893 0.339 0.046 | 2 | 0.284 | +1.716 | 4.53 | 1.03 |
| Mg3 | 1 | 0.447 0.999 0.168 | 2 | 0.283 | +1.717 | 4.54 | 1.03 |
| Mg4 | 1 | 0.450 0.957 0.889 | 2 | 0.279 | +1.721 | 4.74 | 1.04 |
| Mg5 | 1 | 0.950 0.001 0.016 | 2 | 0.281 | +1.719 | 4.59 | 1.03 |
| Zn1 | 1 | 0.935 0.017 0.320 | 12 | 10.487 | +1.513 | 8.88 | 1.28 |
| Zn2 | 1 | 0.408 0.328 0.883 | 12 | 10.552 | +1.448 | 9.24 | 1.30 |
| Zn3 | 1 | 0.660 0.649 0.764 | 12 | 10.525 | +1.475 | 8.98 | 1.29 |
| Zn4 | 1 | 0.670 0.668 0.126 | 12 | 10.532 | +1.468 | 9.39 | 1.31 |
| Zn5 | 1 | 0.429 0.969 0.473 | 12 | 10.506 | +1.494 | 9.65 | 1.32 |
| Zn6 | 1 | 0.900 0.355 0.737 | 12 | 10.566 | +1.434 | 9.66 | 1.32 |
| Zn7 | 1 | 0.877 0.388 0.333 | 12 | 10.538 | +1.462 | 9.23 | 1.30 |
| Zn8 | 1 | 0.608 0.638 0.441 | 12 | 10.610 | +1.390 | 10.62 | 1.36 |
| Sn1 | 1 | 0.838 0.025 0.669 | 14 | 12.370 | +1.630 | 22.07 | 1.74 |
| Sn2 | 1 | 0.226 0.631 0.946 | 14 | 12.475 | +1.525 | 21.35 | 1.72 |
| Sn3 | 1 | 0.326 0.318 0.559 | 14 | 12.491 | +1.509 | 22.61 | 1.75 |
| Sn4 | 1 | 0.092 0.681 0.284 | 14 | 12.463 | +1.537 | 20.52 | 1.70 |
| Sn5 | 1 | 0.197 0.609 0.645 | 14 | 12.545 | +1.455 | 20.75 | 1.70 |
| O1 | 1 | 0.796 0.596 0.314 | 6 | 7.264 | -1.264 | 12.89 | 1.45 |
| O2 | 1 | 0.413 0.541 0.823 | 6 | 7.280 | -1.280 | 12.36 | 1.43 |
| O3 | 1 | 0.362 0.539 0.501 | 6 | 7.299 | -1.299 | 14.38 | 1.51 |
| O4 | 1 | 0.193 0.372 0.728 | 6 | 7.282 | -1.282 | 13.02 | 1.46 |
| F1 | 1 | 0.855 0.503 0.110 | 7 | 7.816 | -0.816 | 12.62 | 1.44 |
| F2 | 1 | 0.869 0.486 0.866 | 7 | 7.815 | -0.815 | 12.44 | 1.44 |
| F3 | 1 | 0.600 0.331 0.344 | 7 | 7.812 | -0.812 | 14.40 | 1.51 |
| F4 | 1 | 0.200 0.372 0.044 | 7 | 7.843 | -0.843 | 12.82 | 1.45 |
| F5 | 1 | 0.398 0.127 0.274 | 7 | 7.838 | -0.838 | 13.99 | 1.49 |
| F6 | 1 | 0.406 0.117 0.972 | 7 | 7.827 | -0.827 | 13.81 | 1.49 |
| F7 | 1 | 0.746 0.020 0.160 | 7 | 7.832 | -0.832 | 13.12 | 1.46 |
| F8 | 1 | 0.934 0.224 0.239 | 7 | 7.797 | -0.797 | 13.30 | 1.47 |
| F9 | 1 | 0.847 0.804 0.732 | 7 | 7.783 | -0.783 | 14.57 | 1.52 |
| F10 | 1 | 0.436 0.544 0.121 | 7 | 7.805 | -0.805 | 12.50 | 1.44 |
| F11 | 1 | 0.595 0.314 0.055 | 7 | 7.838 | -0.838 | 13.23 | 1.47 |
| F12 | 1 | 0.155 0.960 0.889 | 7 | 7.869 | -0.869 | 16.19 | 1.57 |
| F13 | 1 | 0.478 0.845 0.090 | 7 | 7.828 | -0.828 | 12.71 | 1.45 |
| F14 | 1 | 0.473 0.771 0.603 | 7 | 7.790 | -0.790 | 12.85 | 1.45 |
| F15 | 1 | 0.945 0.207 0.946 | 7 | 7.843 | -0.843 | 14.03 | 1.50 |
| F16 | 1 | 0.528 0.749 0.904 | 7 | 7.821 | -0.821 | 12.86 | 1.45 |
| F17 | 1 | 0.184 0.392 0.310 | 7 | 7.823 | -0.823 | 13.17 | 1.46 |
| F18 | 1 | 0.767 0.562 0.616 | 7 | 7.784 | -0.784 | 12.51 | 1.44 |
| F19 | 1 | 0.739 0.995 0.885 | 7 | 7.838 | -0.838 | 12.79 | 1.45 |
| F20 | 1 | 0.715 0.017 0.466 | 7 | 7.767 | -0.767 | 13.07 | 1.46 |
| F21 | 1 | 0.501 0.004 0.690 | 7 | 7.831 | -0.831 | 14.78 | 1.52 |
| F22 | 1 | 0.627 0.293 0.748 | 7 | 7.780 | -0.780 | 13.66 | 1.48 |
| F23 | 1 | 0.912 0.795 0.090 | 7 | 7.818 | -0.818 | 12.83 | 1.45 |
| F24 | 1 | 0.937 0.807 0.389 | 7 | 7.779 | -0.779 | 13.75 | 1.49 |
| F25 | 1 | 0.962 0.338 0.532 | 7 | 7.809 | -0.809 | 14.26 | 1.50 |
| F26 | 1 | 0.483 0.845 0.347 | 7 | 7.808 | -0.808 | 13.18 | 1.47 |
| F27 | 1 | 0.135 0.004 0.474 | 7 | 7.769 | -0.769 | 15.25 | 1.54 |
| F28 | 1 | 0.142 0.981 0.171 | 7 | 7.843 | -0.843 | 13.15 | 1.46 |

For an error bar the charges were found again in r²SCAN with lighter settings: 500 eV, a 2×1×1 mesh, a grid of 90×144×144 points and no rVV10.

```
* Integrated atomic properties
# Integrable properties 1 to 4
# Id   cp   ncp   Name  Z   mult     Volume            Pop             Lap          electrons
  1    1    1      O    8   --   8.68027133E+01  9.26931542E+00  2.84033783E+00  7.26515892E+00
  2    2    2      O    8   --   8.32915489E+01  9.26581593E+00  4.33318666E-01  7.28175130E+00
  3    3    3      O    8   --   9.68231498E+01  9.26945420E+00  6.96779671E-01  7.29942911E+00
  4    4    4      O    8   --   8.79577752E+01  9.25263875E+00 -2.81334770E+00  7.28421108E+00
  5    5    5      F    9   --   8.49837795E+01  9.86239654E+00 -4.39955716E+00  7.81570740E+00
  6    6    6      F    9   --   8.37780539E+01  9.82246778E+00  1.03580114E+01  7.81435261E+00
  7    7    7      F    9   --   9.73179725E+01  9.80897786E+00  3.00796593E+00  7.81234089E+00
  8    8    8      F    9   --   8.64740268E+01  9.85373763E+00  5.26278156E-02  7.84281403E+00
  9    9    9      F    9   --   9.42553270E+01  9.82930845E+00  1.77374461E-01  7.83709725E+00
  10   10   10     F    9   --   9.30217100E+01  9.84016938E+00  2.45922231E-01  7.82658419E+00
  11   11   11     F    9   --   8.86401280E+01  1.00582010E+01  4.28287338E-01  7.83315068E+00
  12   12   12     F    9   --   8.96071910E+01  9.77714322E+00  3.57826249E+00  7.79669766E+00
  13   13   13     F    9   --   9.85615440E+01  9.74290816E+00  8.22625204E-01  7.78335743E+00
  14   14   14     F    9   --   8.43209438E+01  9.75315811E+00 -1.09761006E+00  7.80632444E+00
  15   15   15     F    9   --   8.94533223E+01  9.84479341E+00  3.09048989E-01  7.83940089E+00
  16   16   16     F    9   --   1.09364059E+02  1.00769879E+01 -7.21250218E-01  7.86904422E+00
  17   17   17     F    9   --   8.56045337E+01  9.95426248E+00 -8.58370600E-01  7.82766388E+00
  18   18   18     F    9   --   8.63283855E+01  9.78477670E+00 -1.01207336E-01  7.78876116E+00
  19   19   19     F    9   --   9.43699213E+01  1.00169825E+01 -3.51094979E+00  7.84133139E+00
  20   20   20     F    9   --   8.65305141E+01  9.79290553E+00 -6.19888621E-01  7.82059175E+00
  21   21   21     F    9   --   8.87051198E+01  9.75935069E+00  2.19359804E-01  7.82169308E+00
  22   22   22     F    9   --   8.43953031E+01  9.83575794E+00 -3.86454380E-01  7.78436680E+00
  23   23   23     F    9   --   8.62101850E+01  9.77097900E+00  6.65848291E-02  7.83750792E+00
  24   24   24     F    9   --   8.80980346E+01  9.71818257E+00  1.62727597E-01  7.76776272E+00
  25   25   25     F    9   --   9.97217432E+01  9.82047094E+00  9.27656361E-02  7.83118640E+00
  26   26   26     F    9   --   9.23287044E+01  9.71637379E+00  4.99065941E-01  7.78082962E+00
  27   27   27     F    9   --   8.64587461E+01  9.84946388E+00 -9.86991809E-01  7.81791967E+00
  28   28   28     F    9   --   9.27778336E+01  9.77411713E+00 -4.90787856E+00  7.77964327E+00
  29   29   29     F    9   --   9.62858669E+01  9.72501139E+00 -4.73899635E+00  7.81084278E+00
  30   30   30     F    9   --   8.86478522E+01  9.78476116E+00  4.67951786E-01  7.80741101E+00
  31   31   31     F    9   --   1.03164235E+02  9.78914481E+00  3.58906508E-02  7.77043668E+00
  32   32   32     F    9   --   8.88792444E+01  9.86722179E+00 -3.19262954E-01  7.84415007E+00
  33   33   33     Mg   12  --   3.14305153E+01  1.00887722E+01  2.53714823E-01  2.80103746E-01
  34   34   34     Mg   12  --   3.07388816E+01  1.00574821E+01  6.93179309E+00  2.84300798E-01
  35   35   35     Mg   12  --   3.07732352E+01  1.03668531E+01 -5.84441091E-01  2.83622792E-01
  36   36   36     Mg   12  --   3.22154512E+01  1.01674870E+01 -3.26797984E-01  2.80460861E-01
  37   37   37     Mg   12  --   3.11096275E+01  1.00519424E+01  6.91523070E-01  2.81777544E-01
  38   38   38     Zn   30  --   5.98762178E+01  2.75262959E+01  1.02081676E-01  1.04842843E+01
  39   39   39     Zn   30  --   6.23094674E+01  2.79155674E+01  4.94295377E-01  1.05494503E+01
  40   40   40     Zn   30  --   6.07287666E+01  2.71182840E+01  2.35408089E-01  1.05234715E+01
  41   41   41     Zn   30  --   6.34449535E+01  2.77011084E+01  1.94717548E-01  1.05308648E+01
  42   42   42     Zn   30  --   6.52390487E+01  2.71163398E+01  3.09996059E-01  1.05049180E+01
  43   43   43     Zn   30  --   6.52837615E+01  3.94360719E+01 -6.55640428E+00  1.05656202E+01
  44   44   44     Zn   30  --   6.24473731E+01  3.90098440E+01 -9.47337845E+00  1.05372881E+01
  45   45   45     Zn   30  --   7.18882843E+01  2.73310312E+01 -7.42211821E-02  1.06105426E+01
  46   46   46     Sn   50  --   1.48669896E+02  4.61409510E+01  6.56681524E+00  1.23684535E+01
  47   47   47     Sn   50  --   1.44148802E+02  4.69562426E+01  7.29808687E-01  1.24754322E+01
  48   48   48     Sn   50  --   1.52543919E+02  4.64453579E+01 -9.73006527E-01  1.24906501E+01
  49   49   49     Sn   50  --   1.38813429E+02  4.84678069E+01  1.61826538E+00  1.24632420E+01
  50   50   50     Sn   50  --   1.40157432E+02  4.74296159E+01  8.26687769E-01  1.25459867E+01
------------------------------------------------------------------------------------------------
  Sum                            4.29497853E+03  8.41614290E+02  2.32636133E-12  3.95999990E+02
```

critic2 took 5.7 s, reading the grids included, with 16 threads (AMD EPYC).

Then they were found with those settings in the hybrid HSE06.

```
       N       E                     dE             d eps       ncg     rms          rms(c)
DAV:   1    -0.289445383506E+03   -0.28945E+03   -0.62227E+00  1728   0.621E+01    0.116E+00
DAV:   2    -0.289607337265E+03   -0.16195E+00   -0.13564E+00  1728   0.886E+00    0.102E+00
DAV:   3    -0.289614669457E+03   -0.73322E-02   -0.51771E-02  1216   0.418E+00    0.766E-01
DAV:   4    -0.289622087642E+03   -0.74182E-02   -0.57622E-02  1400   0.153E+00    0.656E-01
DAV:   5    -0.289623832356E+03   -0.17447E-02   -0.48887E-03   912   0.107E+00    0.483E-01
DAV:   6    -0.289624777677E+03   -0.94532E-03   -0.26607E-03   712   0.499E-01    0.364E-01
DAV:   7    -0.289625321360E+03   -0.54368E-03   -0.10094E-03   576   0.476E-01    0.273E-01
DAV:   8    -0.289625644525E+03   -0.32316E-03   -0.87591E-04   576   0.414E-01    0.205E-01
DAV:   9    -0.289625863237E+03   -0.21871E-03   -0.81220E-04   528   0.426E-01    0.152E-01
DAV:  10    -0.289626017621E+03   -0.15438E-03   -0.75577E-04   528   0.404E-01    0.113E-01
DAV:  11    -0.289626137637E+03   -0.12002E-03   -0.70597E-04   528   0.401E-01    0.839E-02
DAV:  12    -0.289626233486E+03   -0.95848E-04   -0.64231E-04   528   0.374E-01    0.624E-02
DAV:  13    -0.289626313304E+03   -0.79819E-04   -0.57652E-04   528   0.366E-01    0.466E-02
DAV:  14    -0.289626381101E+03   -0.67796E-04   -0.52481E-04   528   0.335E-01
   1 F= -.28962638E+03 E0= -.28962638E+03  d E =-.660577E-28
```

```
* Integrated atomic properties
# Integrable properties 1 to 4
# Id   cp   ncp   Name  Z   mult     Volume            Pop             Lap          electrons
  1    1    1      O    8   --   8.74215019E+01  9.28349012E+00  3.03427767E+00  7.27910816E+00
  2    2    2      O    8   --   8.38165959E+01  9.28187264E+00  3.87428965E-01  7.29739121E+00
  3    3    3      O    8   --   9.76169922E+01  9.28772723E+00  7.01359627E-01  7.31749738E+00
  4    4    4      O    8   --   8.85518663E+01  9.26870582E+00 -2.86980006E+00  7.29994899E+00
  5    5    5      F    9   --   8.52904255E+01  9.87003868E+00 -4.12307608E+00  7.82305178E+00
  6    6    6      F    9   --   8.40787735E+01  9.83047524E+00  1.09413178E+01  7.82204806E+00
  7    7    7      F    9   --   9.76300832E+01  9.81640125E+00  2.93069697E+00  7.81972515E+00
  8    8    8      F    9   --   8.66410805E+01  9.85907475E+00  2.15187252E-02  7.84768925E+00
  9    9    9      F    9   --   9.43815689E+01  9.83144270E+00  1.04673660E-01  7.83916212E+00
  10   10   10     F    9   --   9.31130328E+01  9.84293583E+00  2.21998263E-01  7.82910568E+00
  11   11   11     F    9   --   8.87416462E+01  1.00605355E+01  4.35023801E-01  7.83533697E+00
  12   12   12     F    9   --   8.98478552E+01  9.78262527E+00  3.52815334E+00  7.80200853E+00
  13   13   13     F    9   --   9.89801475E+01  9.75356988E+00  7.18886970E-01  7.79405790E+00
  14   14   14     F    9   --   8.46041174E+01  9.76142007E+00 -1.15544785E+00  7.81431776E+00
  15   15   15     F    9   --   8.95541862E+01  9.84734540E+00  2.86285746E-01  7.84160878E+00
  16   16   16     F    9   --   1.09557715E+02  1.00807661E+01 -7.26644164E-01  7.87303566E+00
  17   17   17     F    9   --   8.57587769E+01  9.95770108E+00 -8.10113102E-01  7.83092879E+00
  18   18   18     F    9   --   8.67829552E+01  9.79649897E+00 -1.23940954E-01  7.80040530E+00
  19   19   19     F    9   --   9.45046500E+01  1.00190217E+01 -3.77749085E+00  7.84330478E+00
  20   20   20     F    9   --   8.68815437E+01  9.80167552E+00 -6.08570834E-01  7.82916706E+00
  21   21   21     F    9   --   8.89562499E+01  9.76887076E+00  3.37068507E-01  7.83089104E+00
  22   22   22     F    9   --   8.48373495E+01  9.84692628E+00 -3.60830359E-01  7.79541823E+00
  23   23   23     F    9   --   8.62403711E+01  9.77428940E+00  1.07136436E-01  7.84066790E+00
  24   24   24     F    9   --   8.84759105E+01  9.72866790E+00  9.80473929E-02  7.77831757E+00
  25   25   25     F    9   --   1.00186152E+02  9.82986695E+00 -1.50464363E-01  7.84077893E+00
  26   26   26     F    9   --   9.28340880E+01  9.72782587E+00  3.27297048E-01  7.79220252E+00
  27   27   27     F    9   --   8.67699240E+01  9.85848498E+00 -8.05294920E-01  7.82668964E+00
  28   28   28     F    9   --   9.33113114E+01  9.78612943E+00 -4.70458901E+00  7.79158973E+00
  29   29   29     F    9   --   9.69609452E+01  9.73868693E+00 -5.83823981E+00  7.82459491E+00
  30   30   30     F    9   --   8.90126902E+01  9.79203936E+00  4.82707288E-01  7.81467328E+00
  31   31   31     F    9   --   1.03801245E+02  9.80062321E+00  5.91584730E-02  7.78223010E+00
  32   32   32     F    9   --   8.90317430E+01  9.87110212E+00 -3.55224991E-01  7.84779501E+00
  33   33   33     Mg   12  --   3.14960945E+01  1.00922695E+01  2.52245534E-01  2.83074980E-01
  34   34   34     Mg   12  --   3.08033982E+01  1.00611492E+01  6.91617657E+00  2.87406952E-01
  35   35   35     Mg   12  --   3.08387663E+01  1.03704723E+01 -5.65469055E-01  2.86719985E-01
  36   36   36     Mg   12  --   3.22707135E+01  1.01707507E+01 -3.30289661E-01  2.83298394E-01
  37   37   37     Mg   12  --   3.11784631E+01  1.00554533E+01  6.99630713E-01  2.84799410E-01
  38   38   38     Zn   30  --   5.90395632E+01  2.75070577E+01  1.25567981E-01  1.04655123E+01
  39   39   39     Zn   30  --   6.14581010E+01  2.78972253E+01  4.89481084E-01  1.05313665E+01
  40   40   40     Zn   30  --   5.98718520E+01  2.71010659E+01  3.16847263E-01  1.05066069E+01
  41   41   41     Zn   30  --   6.24728414E+01  2.76816776E+01  1.97361818E-01  1.05118712E+01
  42   42   42     Zn   30  --   6.40884503E+01  2.70941994E+01  4.86495696E-01  1.04834153E+01
  43   43   43     Zn   30  --   6.42278274E+01  3.94153879E+01 -5.19025504E+00  1.05455370E+01
  44   44   44     Zn   30  --   6.15055325E+01  3.89907265E+01 -1.00434488E+01  1.05187610E+01
  45   45   45     Zn   30  --   7.07086875E+01  2.73117458E+01  5.75239527E-03  1.05916385E+01
  46   46   46     Sn   50  --   1.47902234E+02  4.61134988E+01  6.42488772E+00  1.23422156E+01
  47   47   47     Sn   50  --   1.43400410E+02  4.69274359E+01  6.25454062E-01  1.24471781E+01
  48   48   48     Sn   50  --   1.51907123E+02  4.64212355E+01 -9.50028560E-01  1.24672974E+01
  49   49   49     Sn   50  --   1.38086368E+02  4.84391195E+01  1.30989814E+00  1.24349713E+01
  50   50   50     Sn   50  --   1.39548610E+02  4.74067404E+01  9.16382779E-01  1.25235713E+01
------------------------------------------------------------------------------------------------
  Sum                            4.29497853E+03  8.41614048E+02  1.28889122E-11  3.95999990E+02
```

The error bar is the root of the sum of the squares of the two changes in each element's mean. It covers the settings and the choice between these two functionals, and not the choice of how to divide space.

| Element | First run (e) | Lighter settings (e) | HSE06 (e) | ± |
| --- | --- | --- | --- | --- |
| Mg | +1.719 | +1.718 | +1.715 | 0.003 |
| Zn | +1.460 | +1.462 | +1.481 | 0.019 |
| Sn | +1.531 | +1.531 | +1.557 | 0.026 |
| O | -1.282 | -1.283 | -1.298 | 0.016 |
| F | -0.815 | -0.815 | -0.822 | 0.007 |

Hirshfeld's rule divides space otherwise. It shares the density at each point among the atoms in proportion to their free, neutral densities, and usually gives smaller charges. Here it was applied to the smooth valence density of the first run.

```
* Integrated atomic properties
# Integrable properties 1 to 4
# Id   cp   ncp   Name  Z   mult     Volume            Pop             Lap          electrons
  1    1    1      O    8   --   5.30387638E+01  8.34890186E+00 -2.14986701E+00  6.34323782E+00
  2    2    2      O    8   --   5.20101741E+01  8.33255537E+00 -2.29653917E+00  6.33748946E+00
  3    3    3      O    8   --   5.70201463E+01  8.42196419E+00 -2.35023891E+00  6.35599771E+00
  4    4    4      O    8   --   5.34073239E+01  8.41002117E+00 -2.27755257E+00  6.34496285E+00
  5    5    5      F    9   --   5.60009816E+01  9.20155387E+00 -2.31558881E+00  7.21547849E+00
  6    6    6      F    9   --   5.52936326E+01  9.22846509E+00 -2.35452019E+00  7.20767423E+00
  7    7    7      F    9   --   6.25058011E+01  9.25575505E+00 -2.16000214E+00  7.23789238E+00
  8    8    8      F    9   --   5.48929994E+01  9.21665857E+00 -2.57208096E+00  7.18352379E+00
  9    9    9      F    9   --   5.89052542E+01  9.30564790E+00 -2.40388634E+00  7.19894111E+00
  10   10   10     F    9   --   5.76806802E+01  9.32047863E+00 -2.45027750E+00  7.18443865E+00
  11   11   11     F    9   --   5.66781718E+01  9.19079255E+00 -2.43298562E+00  7.19552807E+00
  12   12   12     F    9   --   5.77319397E+01  9.23069307E+00 -2.29665273E+00  7.19752484E+00
  13   13   13     F    9   --   6.39131027E+01  9.20145019E+00 -2.17293508E+00  7.22850433E+00
  14   14   14     F    9   --   5.55274015E+01  9.26668019E+00 -2.46095449E+00  7.18165860E+00
  15   15   15     F    9   --   5.70024273E+01  9.22851773E+00 -2.42375864E+00  7.20186255E+00
  16   16   16     F    9   --   6.46013916E+01  9.27839631E+00 -2.33534333E+00  7.23836336E+00
  17   17   17     F    9   --   5.54307731E+01  9.20694434E+00 -2.45159439E+00  7.18421086E+00
  18   18   18     F    9   --   5.69696954E+01  9.21400894E+00 -2.24142727E+00  7.22384042E+00
  19   19   19     F    9   --   5.89858666E+01  9.26015054E+00 -2.40845868E+00  7.20295088E+00
  20   20   20     F    9   --   5.55015913E+01  9.27641387E+00 -2.44204735E+00  7.20076245E+00
  21   21   21     F    9   --   5.75759633E+01  9.24351850E+00 -2.34914946E+00  7.21909424E+00
  22   22   22     F    9   --   5.69337940E+01  9.32047304E+00 -2.19895693E+00  7.22660846E+00
  23   23   23     F    9   --   5.59344349E+01  9.21597490E+00 -2.50687936E+00  7.18614772E+00
  24   24   24     F    9   --   5.87762610E+01  9.26844274E+00 -2.21712248E+00  7.20463635E+00
  25   25   25     F    9   --   6.25747471E+01  9.28417955E+00 -2.31190843E+00  7.23416849E+00
  26   26   26     F    9   --   6.04443294E+01  9.20382841E+00 -2.11278246E+00  7.23071059E+00
  27   27   27     F    9   --   5.64246577E+01  9.18089396E+00 -2.44192378E+00  7.19463260E+00
  28   28   28     F    9   --   6.21974601E+01  9.24431108E+00 -2.15689529E+00  7.22636741E+00
  29   29   29     F    9   --   6.17694762E+01  9.28566377E+00 -2.19365571E+00  7.24986886E+00
  30   30   30     F    9   --   5.79888700E+01  9.22607185E+00 -2.27740579E+00  7.21607928E+00
  31   31   31     F    9   --   6.59910170E+01  9.21868357E+00 -1.99396260E+00  7.24381662E+00
  32   32   32     F    9   --   5.60243610E+01  9.19756221E+00 -2.50062396E+00  7.19231034E+00
  33   33   33     Mg   12  --   1.10561919E+02  1.16219890E+01  5.49361693E+00  1.74132880E+00
  34   34   34     Mg   12  --   1.05099918E+02  1.15499995E+01  5.55788419E+00  1.75782699E+00
  35   35   35     Mg   12  --   1.05977222E+02  1.16358780E+01  5.51636618E+00  1.74322156E+00
  36   36   36     Mg   12  --   1.16828902E+02  1.15608273E+01  5.30453395E+00  1.72045185E+00
  37   37   37     Mg   12  --   1.09165043E+02  1.15703652E+01  5.45374588E+00  1.73732337E+00
  38   38   38     Zn   30  --   1.12224526E+02  3.06853260E+01  3.86056522E+00  1.15140514E+01
  39   39   39     Zn   30  --   1.07449107E+02  4.64192402E+01  3.04380626E+00  1.15307551E+01
  40   40   40     Zn   30  --   1.09281057E+02  2.85174327E+01  3.55585124E+00  1.15569558E+01
  41   41   41     Zn   30  --   1.09494844E+02  2.86958197E+01  3.35055302E+00  1.15177831E+01
  42   42   42     Zn   30  --   1.21197656E+02  2.84227106E+01  3.67531837E+00  1.15089288E+01
  43   43   43     Zn   30  --   1.11133291E+02  2.88260310E+01  3.21549712E+00  1.15488878E+01
  44   44   44     Zn   30  --   1.11338969E+02  3.04473669E+01  3.43422921E+00  1.15512318E+01
  45   45   45     Zn   30  --   1.19162608E+02  2.87129052E+01  2.81845334E+00  1.15566596E+01
  46   46   46     Sn   50  --   2.15688135E+02  4.77510776E+01  4.58332081E+00  1.34776443E+01
  47   47   47     Sn   50  --   1.92652431E+02  4.78195609E+01  3.92173561E+00  1.35045400E+01
  48   48   48     Sn   50  --   2.06995353E+02  4.82064449E+01  3.78574850E+00  1.35675156E+01
  49   49   49     Sn   50  --   1.88719553E+02  4.85590993E+01  4.02135407E+00  1.35327979E+01
  50   50   50     Sn   50  --   1.86274507E+02  4.82723051E+01  3.66539755E+00  1.36428184E+01
------------------------------------------------------------------------------------------------
  Sum                            4.29497853E+03  8.41560032E+02  3.15634674E-09  3.96000006E+02
```

critic2 took 40.5 s, reading the grids included, with 16 threads (AMD EPYC).

| Element | Valence | Mean N | Hirshfeld charge (e) | Bader charge (e) |
| --- | --- | --- | --- | --- |
| Mg | 2 | 1.740 | +0.260 | +1.719 |
| Zn | 12 | 11.536 | +0.464 | +1.460 |
| Sn | 14 | 13.545 | +0.455 | +1.531 |
| O | 6 | 6.345 | -0.345 | -1.282 |
| F | 7 | 7.211 | -0.211 | -0.815 |

The nominal charges are oxidation states that were assumed with the composition, and not calculated, so they need not be this structure's. Against them the mean Bader charges are Mg +1.72 for +2 (86%), Zn +1.46 for +2 (73%), Sn +1.53 for +2 (77%), O -1.28 for -2 (64%) and F -0.81 for -1 (81%).

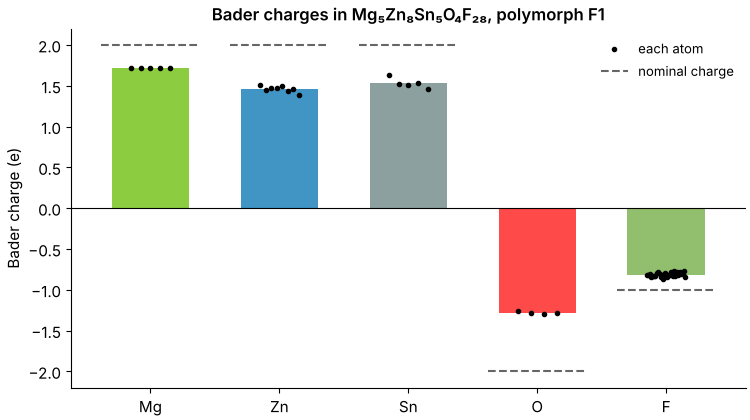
The Bader charge of each atom (dots) and each element's mean (bars), with the assumed nominal charges (dashed).

Neighbours are pairs with no third atom in the sphere that they span, and within 1.2 times either atom's nearest distance, with each distance scaled by the two covalent radii. A contact with under a fifth of the density of the densest one between the same elements is left out, as is one whose line dips twice. Along each pair's straight line the density of all electrons was interpolated, and its least value found. That lies close to the bond critical point of an unbent bond. It is low where closed shells touch, and higher where electrons are shared. Its place divides the distance into two radii.

| Pair | Distance (Å) | In the cell | Least density (e/Å³) | First radius (Å) | Second radius (Å) |
| --- | --- | --- | --- | --- | --- |
| Zn6–O4 | 1.913 | 1 | 0.695 | 0.94 | 0.98 |
| Zn8–O1 | 1.921 | 1 | 0.673 | 0.94 | 0.98 |
| Zn8–O3 | 1.941 | 1 | 0.637 | 0.95 | 0.99 |
| Zn3–O2 | 1.992 | 1 | 0.570 | 0.98 | 1.02 |
| Zn4–O1 | 2.007 | 1 | 0.558 | 0.96 | 1.04 |
| Zn2–O2 | 2.014 | 1 | 0.541 | 0.99 | 1.03 |
| Zn7–O1 | 2.038 | 1 | 0.516 | 0.98 | 1.06 |
| Zn2–O4 | 2.049 | 1 | 0.500 | 1.00 | 1.04 |
| Sn5–O3 | 2.109 | 1 | 0.612 | 1.08 | 1.03 |
| Sn2–O2 | 2.113 | 1 | 0.614 | 1.08 | 1.04 |
| Sn3–O3 | 2.126 | 1 | 0.584 | 1.08 | 1.04 |
| Sn4–O1 | 2.142 | 1 | 0.573 | 1.09 | 1.05 |
| Sn3–O4 | 2.170 | 1 | 0.538 | 1.11 | 1.06 |
| Sn5–O2 | 2.212 | 1 | 0.491 | 1.13 | 1.08 |
| Sn5–O4 | 2.244 | 1 | 0.460 | 1.14 | 1.10 |
| Zn5–F27 | 1.902 | 1 | 0.624 | 0.93 | 0.97 |
| Zn6–F22 | 1.913 | 1 | 0.606 | 0.94 | 0.98 |
| Zn7–F3 | 1.920 | 1 | 0.595 | 0.94 | 0.98 |
| Zn5–F20 | 1.945 | 1 | 0.555 | 0.95 | 0.99 |
| Zn1–F8 | 1.964 | 1 | 0.529 | 0.96 | 1.00 |
| Zn1–F24 | 1.983 | 1 | 0.505 | 0.97 | 1.01 |
| Zn3–F9 | 1.988 | 1 | 0.491 | 0.97 | 1.01 |
| Zn4–F13 | 1.993 | 1 | 0.492 | 0.98 | 1.02 |
| Zn8–F18 | 1.995 | 1 | 0.488 | 0.98 | 1.02 |
| Zn5–F14 | 1.996 | 1 | 0.485 | 0.98 | 1.02 |
| Zn7–F17 | 1.998 | 1 | 0.488 | 0.98 | 1.02 |
| Zn4–F1 | 2.002 | 1 | 0.481 | 0.98 | 1.02 |
| Zn2–F6 | 2.003 | 1 | 0.476 | 0.98 | 1.02 |
| Zn3–F2 | 2.020 | 1 | 0.461 | 0.99 | 1.03 |
| Zn1–F27 | 2.029 | 1 | 0.451 | 0.99 | 1.03 |
| Zn7–F25 | 2.045 | 1 | 0.434 | 1.00 | 1.04 |
| Zn3–F14 | 2.050 | 1 | 0.425 | 1.00 | 1.05 |
| Zn4–F10 | 2.052 | 1 | 0.421 | 1.01 | 1.05 |
| Zn4–F23 | 2.061 | 1 | 0.417 | 1.01 | 1.05 |
| Zn8–F26 | 2.067 | 1 | 0.407 | 1.01 | 1.05 |
| Zn1–F7 | 2.078 | 1 | 0.402 | 1.02 | 1.06 |
| Zn1–F20 | 2.082 | 1 | 0.390 | 1.02 | 1.06 |
| Zn2–F22 | 2.086 | 1 | 0.392 | 1.02 | 1.06 |
| Zn5–F26 | 2.093 | 1 | 0.387 | 1.03 | 1.07 |
| Zn3–F18 | 2.103 | 1 | 0.379 | 1.03 | 1.07 |
| Zn2–F11 | 2.138 | 1 | 0.346 | 1.05 | 1.09 |
| Zn6–F18 | 2.145 | 1 | 0.338 | 1.05 | 1.09 |
| Zn1–F28 | 2.148 | 1 | 0.338 | 1.05 | 1.10 |
| Zn3–F16 | 2.164 | 1 | 0.324 | 1.06 | 1.10 |
| Zn6–F2 | 2.167 | 1 | 0.325 | 1.06 | 1.11 |
| Zn5–F5 | 2.169 | 1 | 0.320 | 1.06 | 1.11 |
| Zn7–F8 | 2.171 | 1 | 0.316 | 1.06 | 1.11 |
| Zn6–F25 | 2.239 | 1 | 0.271 | 1.10 | 1.14 |
| Zn7–F1 | 2.240 | 1 | 0.275 | 1.10 | 1.14 |
| Zn2–F4 | 2.283 | 1 | 0.245 | 1.12 | 1.16 |
| Sn1–F9 | 2.087 | 1 | 0.553 | 1.09 | 1.00 |
| Sn4–F24 | 2.114 | 1 | 0.524 | 1.10 | 1.01 |
| Sn2–F10 | 2.175 | 1 | 0.452 | 1.11 | 1.07 |
| Sn1–F21 | 2.208 | 1 | 0.423 | 1.13 | 1.08 |
| Sn4–F23 | 2.243 | 1 | 0.391 | 1.17 | 1.08 |
| Sn1–F19 | 2.281 | 1 | 0.357 | 1.19 | 1.09 |
| Sn1–F20 | 2.310 | 1 | 0.334 | 1.20 | 1.11 |
| Sn2–F16 | 2.338 | 1 | 0.313 | 1.22 | 1.12 |
| Sn3–F25 | 2.353 | 1 | 0.304 | 1.22 | 1.13 |
| Sn5–F14 | 2.456 | 1 | 0.244 | 1.28 | 1.18 |
| Mg4–F12 | 1.906 | 1 | 0.368 | 0.86 | 1.05 |
| Mg1–F3 | 1.931 | 1 | 0.336 | 0.85 | 1.08 |
| Mg4–F19 | 1.936 | 1 | 0.331 | 0.85 | 1.08 |
| Mg5–F15 | 1.939 | 1 | 0.328 | 0.85 | 1.09 |
| Mg1–F5 | 1.947 | 1 | 0.318 | 0.86 | 1.09 |
| Mg3–F5 | 1.948 | 1 | 0.321 | 0.86 | 1.09 |
| Mg2–F15 | 1.952 | 1 | 0.318 | 0.86 | 1.09 |
| Mg5–F19 | 1.952 | 1 | 0.311 | 0.86 | 1.09 |
| Mg2–F1 | 1.953 | 1 | 0.312 | 0.86 | 1.09 |
| Mg3–F7 | 1.957 | 1 | 0.311 | 0.86 | 1.10 |
| Mg3–F13 | 1.959 | 1 | 0.306 | 0.86 | 1.10 |
| Mg2–F11 | 1.965 | 1 | 0.304 | 0.86 | 1.10 |
| Mg2–F8 | 1.974 | 1 | 0.296 | 0.87 | 1.11 |
| Mg2–F2 | 1.978 | 1 | 0.291 | 0.87 | 1.11 |
| Mg1–F17 | 1.981 | 1 | 0.289 | 0.87 | 1.11 |
| Mg5–F12 | 1.983 | 1 | 0.291 | 0.87 | 1.11 |
| Mg5–F23 | 1.985 | 1 | 0.282 | 0.87 | 1.11 |
| Mg3–F28 | 1.994 | 1 | 0.278 | 0.88 | 1.12 |
| Mg3–F26 | 1.997 | 1 | 0.275 | 0.88 | 1.12 |
| Mg5–F28 | 2.005 | 1 | 0.272 | 0.88 | 1.12 |
| Mg1–F11 | 2.012 | 1 | 0.268 | 0.89 | 1.13 |
| Mg3–F6 | 2.013 | 1 | 0.266 | 0.89 | 1.13 |
| Mg4–F21 | 2.017 | 1 | 0.265 | 0.89 | 1.13 |
| Mg1–F10 | 2.033 | 1 | 0.244 | 0.89 | 1.14 |
| Mg2–F4 | 2.039 | 1 | 0.243 | 0.90 | 1.14 |
| Mg4–F13 | 2.039 | 1 | 0.247 | 0.90 | 1.14 |
| Mg5–F7 | 2.043 | 1 | 0.244 | 0.90 | 1.14 |
| Mg4–F16 | 2.046 | 1 | 0.241 | 0.90 | 1.15 |
| Mg1–F4 | 2.051 | 1 | 0.238 | 0.90 | 1.15 |
| Mg4–F6 | 2.055 | 1 | 0.236 | 0.90 | 1.15 |

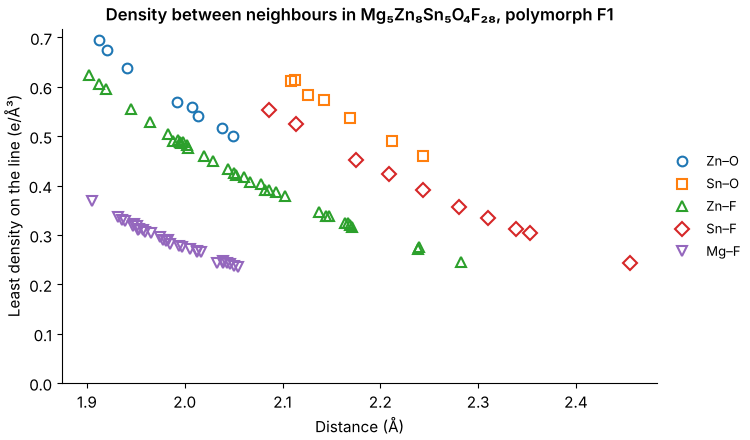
The least electron density on the straight line between each pair of neighbours, against their distance.

This is the density in e/Å³ along the densest contact of each pair of elements, against the share of the way from the first atom to the second.

| Share | Zn–O, 1.91 Å | Sn–O, 2.11 Å | Zn–F, 1.90 Å | Sn–F, 2.09 Å | Mg–F, 1.91 Å |
| --- | --- | --- | --- | --- | --- |
| 0.15 | 45.7 | 31 | 46.3 | 31.4 | 20.2 |
| 0.20 | 22.3 | 20 | 22.7 | 20.5 | 8.95 |
| 0.25 | 9.52 | 10.3 | 9.78 | 10.8 | 3.77 |
| 0.30 | 4.07 | 4.73 | 4.2 | 5.03 | 1.6 |
| 0.35 | 1.9 | 2.19 | 1.94 | 2.33 | 0.741 |
| 0.40 | 1.05 | 1.14 | 1.03 | 1.18 | 0.431 |
| 0.45 | 0.747 | 0.731 | 0.694 | 0.712 | 0.368 |
| 0.50 | 0.7 | 0.616 | 0.625 | 0.561 | 0.438 |
| 0.55 | 0.809 | 0.659 | 0.727 | 0.585 | 0.621 |
| 0.60 | 1.07 | 0.834 | 1.01 | 0.759 | 0.956 |
| 0.65 | 1.54 | 1.18 | 1.55 | 1.15 | 1.53 |
| 0.70 | 2.26 | 1.78 | 2.47 | 1.87 | 2.5 |
| 0.75 | 3.35 | 2.75 | 4.01 | 3.16 | 4.1 |
| 0.80 | 4.85 | 4.21 | 6.44 | 5.37 | 6.62 |
| 0.85 | 6.73 | 6.1 | 9.79 | 8.7 | 10.1 |

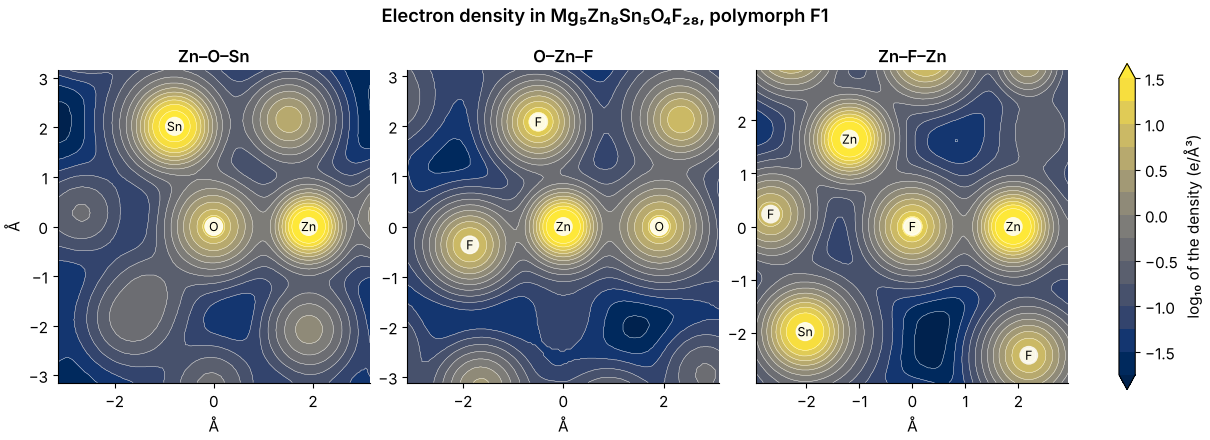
The density of all electrons in planes through Zn–O–Sn, O–Zn–F and Zn–F–Zn, with contours a quarter of a decade apart. Atoms within 0.35 Å of a plane are labelled.

The electron localisation function, ELF, is near 1 where electrons pair, 0.5 in a uniform gas, and near 0 between closed shells. It was found from the smooth valence orbitals on a grid of 40×60×64 points, so it is only qualitative near a nucleus, and means nothing inside the cores. These are its values along the same lines.

| Share | Zn–O | Sn–O | Zn–F | Sn–F | Mg–F |
| --- | --- | --- | --- | --- | --- |
| 0.25 | 0.03 | 0.04 | 0.02 | 0.04 | 0.05 |
| 0.30 | 0.08 | 0.12 | 0.07 | 0.10 | 0.14 |
| 0.35 | 0.13 | 0.20 | 0.11 | 0.17 | 0.28 |
| 0.40 | 0.17 | 0.25 | 0.14 | 0.22 | 0.43 |
| 0.45 | 0.20 | 0.24 | 0.14 | 0.20 | 0.56 |
| 0.50 | 0.27 | 0.27 | 0.17 | 0.18 | 0.66 |
| 0.55 | 0.47 | 0.40 | 0.34 | 0.26 | 0.74 |
| 0.60 | 0.71 | 0.61 | 0.61 | 0.47 | 0.80 |
| 0.65 | 0.82 | 0.77 | 0.77 | 0.69 | 0.83 |
| 0.70 | 0.84 | 0.83 | 0.82 | 0.79 | 0.84 |
| 0.75 | 0.82 | 0.83 | 0.81 | 0.81 | 0.83 |

| Pair | Mean ELF where the density is least |
| --- | --- |
| Zn–O | 0.20 |
| Sn–O | 0.26 |
| Zn–F | 0.10 |
| Sn–F | 0.14 |
| Mg–F | 0.49 |

Only the outer shell of Mg counts in this ELF, which raises it beside that element even where a bond is ionic. A high value there doesn't show covalent bonding.

Its maxima above 0.6 that lie over 0.45 Å from every nucleus mark bonding pairs, lone pairs, or the closed outer shell of an anion or a cation. One this close to a heavy atom can lie inside its core. In a void with almost no density the function is unreliable. Those over 0.5 Å beyond the nearest atom's covalent radius aren't listed. This is the highest beside each site.

| Nearest site | ELF | Fractional position | Distance (Å) | Next nearest | Its distance (Å) |
| --- | --- | --- | --- | --- | --- |
| O3 | 0.86 | 0.300 0.567 0.453 | 0.61 | Zn8 | 2.16 |
| O1 | 0.86 | 0.800 0.533 0.328 | 0.59 | Zn7 | 1.48 |
| F9 | 0.85 | 0.925 0.783 0.719 | 0.56 | Zn3 | 2.22 |
| F27 | 0.85 | 0.100 0.967 0.516 | 0.54 | Zn5 | 2.17 |
| F22 | 0.85 | 0.625 0.233 0.766 | 0.57 | Zn6 | 2.21 |
| O4 | 0.85 | 0.225 0.350 0.781 | 0.56 | Zn2 | 1.55 |
| F24 | 0.85 | 0.975 0.800 0.438 | 0.55 | Zn1 | 2.11 |
| O2 | 0.85 | 0.425 0.483 0.844 | 0.54 | Zn2 | 1.49 |
| F23 | 0.85 | 0.950 0.783 0.047 | 0.56 | Mg5 | 2.09 |
| F10 | 0.85 | 0.375 0.550 0.156 | 0.55 | Mg1 | 2.06 |
| F3 | 0.85 | 0.600 0.283 0.391 | 0.56 | Zn7 | 2.14 |
| F18 | 0.85 | 0.825 0.600 0.609 | 0.55 | Zn3 | 2.10 |
| F2 | 0.85 | 0.875 0.450 0.922 | 0.58 | Mg2 | 1.41 |
| F19 | 0.85 | 0.800 0.000 0.922 | 0.57 | Mg5 | 1.38 |
| F13 | 0.85 | 0.475 0.883 0.125 | 0.61 | Mg3 | 1.37 |
| F21 | 0.85 | 0.450 0.050 0.656 | 0.56 | Mg4 | 2.31 |
| F4 | 0.85 | 0.125 0.350 0.047 | 0.55 | Mg2 | 1.51 |
| F6 | 0.85 | 0.325 0.117 0.984 | 0.54 | Mg3 | 2.02 |
| F25 | 0.85 | 0.950 0.283 0.547 | 0.53 | Zn7 | 2.18 |
| F1 | 0.85 | 0.850 0.467 0.078 | 0.57 | Mg2 | 1.42 |
| F28 | 0.85 | 0.225 0.000 0.172 | 0.58 | Mg3 | 1.44 |
| F26 | 0.85 | 0.400 0.833 0.344 | 0.56 | Mg3 | 2.08 |
| F20 | 0.85 | 0.675 0.067 0.453 | 0.51 | Zn5 | 1.92 |
| F8 | 0.85 | 0.025 0.217 0.250 | 0.59 | Zn1 | 2.02 |
| F14 | 0.85 | 0.500 0.750 0.562 | 0.55 | Zn8 | 2.04 |
| F7 | 0.85 | 0.800 0.000 0.125 | 0.57 | Mg5 | 1.49 |
| F12 | 0.85 | 0.125 0.917 0.875 | 0.55 | Mg4 | 2.19 |
| F15 | 0.85 | 0.025 0.217 0.938 | 0.53 | Mg2 | 2.06 |
| F11 | 0.85 | 0.650 0.267 0.062 | 0.55 | Mg2 | 1.77 |
| F16 | 0.84 | 0.550 0.800 0.906 | 0.54 | Mg4 | 1.60 |
| F5 | 0.84 | 0.425 0.183 0.266 | 0.58 | Mg1 | 1.41 |
| F17 | 0.84 | 0.200 0.450 0.297 | 0.57 | Mg1 | 2.14 |
| Sn3 | 0.81 | 0.375 0.200 0.500 | 1.51 | F3 | 2.33 |
| Sn1 | 0.77 | 0.025 0.100 0.672 | 1.48 | F25 | 2.35 |
| Sn4 | 0.77 | 0.300 0.683 0.234 | 1.44 | F13 | 2.23 |
| Sn5 | 0.77 | 0.100 0.750 0.609 | 1.42 | F9 | 2.21 |
| Sn2 | 0.74 | 0.025 0.700 0.938 | 1.41 | F23 | 2.21 |

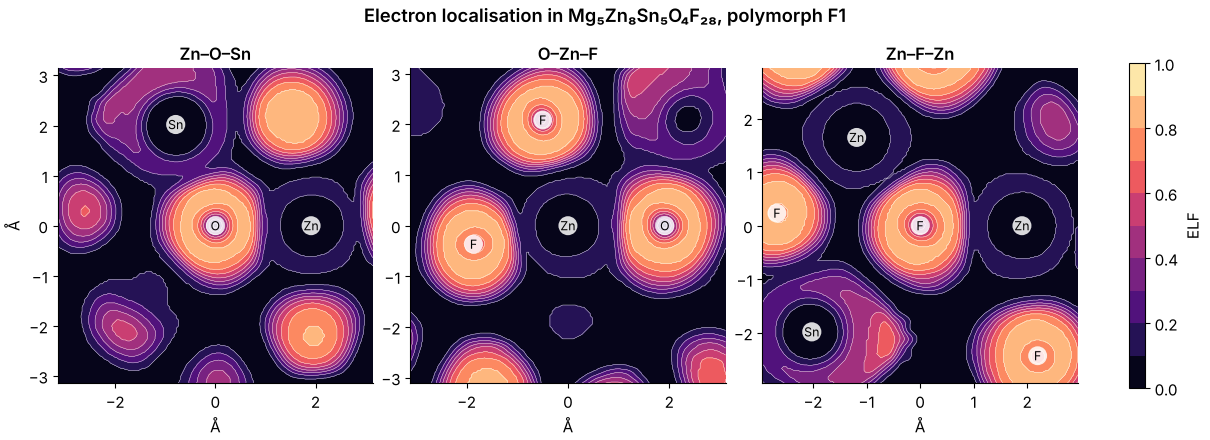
The electron localisation function of the valence electrons in planes through Zn–O–Sn, O–Zn–F and Zn–F–Zn. Atoms within 0.35 Å of a plane are labelled, and values inside their cores mean nothing. Any specks or ragged edges where the density is low are numerical noise.

VASP averages an electron's electrostatic energy in the smooth density over a small sphere round each nucleus. Between atoms of one element, a lower energy tends to bind the core electrons more tightly. It isn't a core level, which also feels exchange and correlation, and the true shape of the atom's own shells inside its sphere. So calculated core levels can split by more or less. These are VASP's values in eV, with the atoms in order of atomic number.

```
 average (electrostatic) potential at core
       1-120.8514       2-120.8553       3-120.7166       4-120.6115       5-119.2622
       6-119.4673       7-118.8559       8-119.6602       9-119.3331      10-119.4101
      11-119.1733      12-119.4034      13-119.5414      14-120.0817      15-119.0790
      16-118.8256      17-119.6593      18-119.4970      19-119.1443      20-119.7782
      21-119.2010      22-119.3670      23-119.4923      24-119.8655      25-119.3787
      26-119.3043      27-119.6512      28-119.4503      29-119.1806      30-119.4315
      31-119.2871      32-119.4508      33 -40.0211      34 -39.8749      35 -39.9837
      36 -40.2525      37 -39.9157      38 -69.6578      39 -69.5175      40 -69.6167
      41 -69.9278      42 -69.9480      43 -69.7576      44 -69.4815      45 -69.6816
      46 -82.9203      47 -82.9529      48 -82.3458      49 -82.6879      50 -82.1894
```

| Site | Energy at the core (eV) | Below the element's mean (eV) | Madelung potential of the Bader charges (V) | Of the nominal charges (V) |
| --- | --- | --- | --- | --- |
| Mg1 | -40.021 | +0.01 | -19.24 | -22.67 |
| Mg2 | -39.875 | -0.13 | -19.47 | -22.98 |
| Mg3 | -39.984 | -0.03 | -18.85 | -21.97 |
| Mg4 | -40.252 | +0.24 | -18.48 | -21.51 |
| Mg5 | -39.916 | -0.09 | -19.05 | -22.17 |
| Zn1 | -69.658 | -0.04 | -16.90 | -21.44 |
| Zn2 | -69.517 | -0.18 | -18.01 | -25.38 |
| Zn3 | -69.617 | -0.08 | -17.68 | -23.72 |
| Zn4 | -69.928 | +0.23 | -16.45 | -22.06 |
| Zn5 | -69.948 | +0.25 | -16.10 | -20.51 |
| Zn6 | -69.758 | +0.06 | -16.73 | -23.32 |
| Zn7 | -69.481 | -0.22 | -16.64 | -22.50 |
| Zn8 | -69.682 | -0.02 | -17.09 | -24.81 |
| Sn1 | -82.920 | +0.30 | -14.22 | -17.14 |
| Sn2 | -82.953 | +0.33 | -13.64 | -18.08 |
| Sn3 | -82.346 | -0.27 | -14.75 | -20.58 |
| Sn4 | -82.688 | +0.07 | -14.05 | -18.85 |
| Sn5 | -82.189 | -0.43 | -14.82 | -21.59 |
| O1 | -120.851 | +0.09 | +14.78 | +22.16 |
| O2 | -120.855 | +0.10 | +13.78 | +20.14 |
| O3 | -120.717 | -0.04 | +13.47 | +19.24 |
| O4 | -120.612 | -0.15 | +13.59 | +19.59 |
| F1 | -119.262 | -0.14 | +9.68 | +12.08 |
| F2 | -119.467 | +0.07 | +9.41 | +11.61 |
| F3 | -118.856 | -0.55 | +9.44 | +11.69 |
| F4 | -119.660 | +0.26 | +9.69 | +11.30 |
| F5 | -119.333 | -0.07 | +10.62 | +13.05 |
| F6 | -119.410 | +0.01 | +9.85 | +11.88 |
| F7 | -119.173 | -0.23 | +9.97 | +12.21 |
| F8 | -119.403 | 0.00 | +9.56 | +12.48 |
| F9 | -119.541 | +0.14 | +8.73 | +11.68 |
| F10 | -120.082 | +0.68 | +9.76 | +12.23 |
| F11 | -119.079 | -0.32 | +9.40 | +11.08 |
| F12 | -118.826 | -0.58 | +11.07 | +12.97 |
| F13 | -119.659 | +0.26 | +10.98 | +13.54 |
| F14 | -119.497 | +0.10 | +8.42 | +11.20 |
| F15 | -119.144 | -0.26 | +10.00 | +11.82 |
| F16 | -119.778 | +0.38 | +9.40 | +11.84 |
| F17 | -119.201 | -0.20 | +9.64 | +11.73 |
| F18 | -119.367 | -0.03 | +8.00 | +10.42 |
| F19 | -119.492 | +0.09 | +10.51 | +12.58 |
| F20 | -119.865 | +0.46 | +9.13 | +12.62 |
| F21 | -119.379 | -0.02 | +9.90 | +12.29 |
| F22 | -119.304 | -0.10 | +8.05 | +10.31 |
| F23 | -119.651 | +0.25 | +10.09 | +12.64 |
| F24 | -119.450 | +0.05 | +8.06 | +10.63 |
| F25 | -119.181 | -0.22 | +8.82 | +10.95 |
| F26 | -119.431 | +0.03 | +9.57 | +12.40 |
| F27 | -119.287 | -0.11 | +9.43 | +13.01 |
| F28 | -119.451 | +0.05 | +10.77 | +13.13 |

The Madelung potentials are Ewald sums over point charges at the other nuclei. A higher one binds electrons more tightly, but it leaves out the atom's own charge and the shapes of its neighbours, so it need not follow small shifts. Their energy, E = ½ Σ qV, is -7.61 eV per atom with the Bader charges and -12.80 with the nominal ones.

## Elastic constants of Mg5Zn8Sn5O4F28, polymorph F1

The elastic tensor says how hard the crystal is to deform in each way, and so whether it is mechanically stable, how stiff a polycrystal or a film of it would be, and how fast sound travels in it. It is found here by straining the cell a little, relaxing the atoms and reading the stress.

The values are for this polymorph's structure F1-1.

### The set-up

The calculations are in VASP, with the projector augmented-wave method, plane waves up to 600 eV and r²SCAN+rVV10. The cell has 50 atoms, and its k-mesh is 3×2×2, centred on Γ. There is no spin polarisation or spin–orbit coupling. Every distorted cell keeps that mesh and the same Fourier grids, of which the finer is 144×200×216, so that the errors of the grids cancel between cells. VASP calculates one fixed geometry at a time, which is called a point, and a quasi-Newton optimiser outside it moves the atoms between points, with a first guess at the curvatures that it corrects as it goes. The first point of a run starts from rough orbitals in PBE.

These settings move the minimum a little, so the cell was relaxed again, from where an earlier relaxation had ended, and then the atoms alone. The points' volumes were 636.45, 649.26, 638.44, 637.11, 636.79, 635.99, 631.57, 632.34, 632.34, 632.34, 632.34, 632.34, 632.34, 632.34, 632.34, 632.34, 632.34, 632.34, 632.34, 632.34 and 632.34 Å³. The second is a deliberate change, which tests the stress against the energy. A soft crystal's stress depends strongly on where its atoms sit, so the limit on forces is 3 meV/Å, or 6 after eight points. A relaxation that never meets its limits ends by calculating its best geometry again. VASP's input for the last of these points was:

```
ENCUT = 600
PREC = Normal
LASPH = True
GGA_COMPAT = False
LMAXMIX = 6
LREAL = False
ISIF = 2
ALGO = Normal
EDIFF = 2.5e-06
NELM = 100
NELMIN = 14
NBANDS = 243
ISMEAR = 0
SIGMA = 0.03
NGXF = 144
NGYF = 200
NGZF = 216
NGX = 40
NGY = 64
NGZ = 72
AMIX = 0.4
AMIX_MAG = 0.6
BMIX_MAG = 0.3
AMIN = 0.1
METAGGA = R2SCAN
LUSE_VDW = True
IVDW_NL = 2
BPARAM = 11.95
CPARAM = 0.0093
```

The run was last resumed at point 19, which starts the electrons afresh. There they settled in these cycles, whose columns are the step, the energy in eV, its change, the change of the band energy, the number of evaluations, and the residuals of the orbitals and of the density:

```
DAV:   1    -0.448205788280E+03   -0.44821E+03   -0.89498E+00  7424   0.346E+01    0.271E+00
DAV:   2    -0.448125650282E+03    0.80138E-01   -0.11694E+00  5760   0.261E+01    0.143E+00
DAV:   3    -0.448142226269E+03   -0.16576E-01   -0.61699E-01  6080   0.143E+01    0.772E-01
DAV:   4    -0.448177436957E+03   -0.35211E-01   -0.38130E-01  6784   0.729E+00    0.679E-01
DAV:   5    -0.448191099574E+03   -0.13663E-01   -0.15387E-01  7728   0.256E+00    0.602E-01
DAV:   6    -0.448191531692E+03   -0.43212E-03   -0.10271E-02  5712   0.234E+00    0.323E-01
DAV:   7    -0.448191987218E+03   -0.45553E-03   -0.24221E-02  7808   0.120E+00    0.140E-01
DAV:   8    -0.448191833486E+03    0.15373E-03   -0.14429E-03  5760   0.796E-01    0.768E-02
DAV:   9    -0.448191864936E+03   -0.31451E-04   -0.21079E-03  7808   0.371E-01    0.345E-02
DAV:  10    -0.448191830206E+03    0.34730E-04   -0.16031E-04  6272   0.212E-01    0.229E-02
DAV:  11    -0.448191697866E+03    0.13234E-03   -0.27313E-04  6920   0.196E-01    0.194E-02
DAV:  12    -0.448191659804E+03    0.38062E-04   -0.35021E-05  5088   0.105E-01    0.876E-03
DAV:  13    -0.448191646502E+03    0.13302E-04   -0.20403E-05  4608   0.666E-02    0.291E-03
DAV:  14    -0.448191644167E+03    0.23349E-05   -0.15313E-05  4344   0.443E-02
```

For each point the next listing has VASP's last cycle, its energy in eV and its stress, and then the largest force. The stress is in kbar, in the order xx, yy, zz, xy, yz, zx, and is positive in compression. Below, stresses are multiplied by −0.1, to be in GPa and positive in tension, and are put in the order xx, yy, zz, yz, xz, xy.

```
point 1
DAV:  18    -0.448195320032E+03   -0.24544E-06   -0.60048E-06  3064   0.192E-02
   1 F= -.44819532E+03 E0= -.44819532E+03  d E =-.470929E-11
  in kB       3.09952     2.66097     3.14361     0.10249    -0.04120    -0.06626
  largest force 21.2 meV/Å
point 2
DAV:  17    -0.448145728025E+03    0.10331E-05   -0.11700E-06  2624   0.205E-02
   1 F= -.44814573E+03 E0= -.44814573E+03  d E =-.338463E-14
  in kB     -14.76482   -15.29725   -14.60857     0.16135     0.19412    -0.03316
  largest force 37.9 meV/Å
point 3
DAV:  17    -0.448193969236E+03   -0.14075E-05   -0.77672E-06  3280   0.584E-02
   1 F= -.44819397E+03 E0= -.44819397E+03  d E =-.555632E-29
  in kB      -4.96763    -4.81445    -5.07278    -0.07159    -0.04514     0.02395
  largest force 22.3 meV/Å
point 4
DAV:  14    -0.448195404365E+03    0.69392E-06   -0.22477E-05  4880   0.668E-02
   1 F= -.44819540E+03 E0= -.44819540E+03  d E =-.789757E-24
  in kB      -2.35151    -2.30669    -2.48220    -0.04267    -0.08006    -0.03885
  largest force 16.9 meV/Å
point 5
DAV:  12    -0.448194507230E+03    0.20529E-05   -0.36770E-06  2936   0.289E-02
   1 F= -.44819451E+03 E0= -.44819451E+03  d E =-.389898E-22
  in kB      -3.61778    -3.25252    -3.62633    -0.09203     0.05096     0.06651
  largest force 32.9 meV/Å
point 6
DAV:  14    -0.448195235941E+03    0.15637E-06   -0.75847E-07  2456   0.144E-02
   1 F= -.44819524E+03 E0= -.44819524E+03  d E =-.849475E-24
  in kB      -2.94722    -2.79019    -2.94901    -0.03128     0.05391     0.06105
  largest force 23.3 meV/Å
point 7
DAV:  17    -0.448189197355E+03    0.46958E-06   -0.34846E-06  2624   0.306E-02
   1 F= -.44818920E+03 E0= -.44818920E+03  d E =-.590190E-21
  in kB       1.59342     1.42644     1.49828     0.03191     0.01191    -0.09910
  largest force 35.4 meV/Å
point 8
DAV:  11    -0.448191628960E+03    0.16376E-05   -0.51972E-06  2928   0.368E-02
   1 F= -.44819163E+03 E0= -.44819163E+03  d E =-.113846E-21
  in kB       0.45134     0.40543     0.40038     0.02095    -0.00424    -0.01668
  largest force 9.8 meV/Å
point 9
DAV:   5    -0.448191634369E+03   -0.85187E-07   -0.15435E-06  2432   0.144E-02
   1 F= -.44819163E+03 E0= -.44819163E+03  d E =-.161998E-21
  in kB       0.43061     0.38234     0.37994     0.02186    -0.00448    -0.01795
  largest force 9.2 meV/Å
point 10
DAV:  12    -0.448191542546E+03   -0.10565E-05   -0.41269E-06  2864   0.394E-02
   1 F= -.44819154E+03 E0= -.44819154E+03  d E =-.221687E-22
  in kB       0.65010     0.60649     0.68464     0.08072    -0.11983     0.07933
  largest force 8.0 meV/Å
point 11
DAV:  10    -0.448191412429E+03   -0.14430E-05   -0.19283E-05  4160   0.583E-02
   1 F= -.44819141E+03 E0= -.44819141E+03  d E =-.447758E-22
  in kB       0.46803     0.48274     0.39832     0.07344    -0.11350     0.18270
  largest force 10.1 meV/Å
point 12
DAV:   9    -0.448191669073E+03    0.99414E-06   -0.16620E-06  2672   0.221E-02
   1 F= -.44819167E+03 E0= -.44819167E+03  d E =-.323604E-21
  in kB       2.33392     2.37067     2.30264     0.01748    -0.08621     0.13630
  largest force 73.3 meV/Å
point 13
DAV:  14    -0.448191520170E+03   -0.26663E-06   -0.54963E-07  2336   0.113E-02
   1 F= -.44819152E+03 E0= -.44819152E+03  d E =-.372575E-20
  in kB       0.54564     0.56783     0.33562     0.00708    -0.09169     0.17034
  largest force 15.4 meV/Å
point 14
DAV:  14    -0.448191589973E+03    0.67768E-07   -0.68552E-07  2432   0.133E-02
   1 F= -.44819159E+03 E0= -.44819159E+03  d E =-.308389E-21
  in kB       0.50147     0.47590     0.48380     0.05822    -0.13360     0.08625
  largest force 5.0 meV/Å
point 15
DAV:  14    -0.448191556335E+03   -0.14542E-06   -0.17997E-06  2432   0.223E-02
   1 F= -.44819156E+03 E0= -.44819156E+03  d E =-.266741E-21
  in kB       0.51018     0.63342     0.30304     0.01859     0.00805     0.08393
  largest force 9.8 meV/Å
point 16
DAV:  14    -0.448191633768E+03   -0.61629E-06   -0.14405E-06  2432   0.183E-02
   1 F= -.44819163E+03 E0= -.44819163E+03  d E =-.104653E-20
  in kB       0.46142     0.44915     0.37278     0.04127    -0.14232     0.13768
  largest force 6.2 meV/Å
point 17
DAV:  14    -0.448191644133E+03    0.16636E-06   -0.67424E-07  2240   0.166E-02
   1 F= -.44819164E+03 E0= -.44819164E+03  d E =-.111271E-20
  in kB       0.62312     0.68809     0.47788     0.03117    -0.08913     0.10793
  largest force 4.6 meV/Å
point 18
DAV:  14    -0.448191266809E+03   -0.70554E-06   -0.16388E-06  2432   0.185E-02
   1 F= -.44819127E+03 E0= -.44819127E+03  d E =-.150810E-20
  in kB       0.38287     0.64945     0.10658    -0.01104     0.01677    -0.00290
  largest force 10.2 meV/Å
point 19
DAV:  14    -0.448191644167E+03    0.23349E-05   -0.15313E-05  4344   0.443E-02
   1 F= -.44819164E+03 E0= -.44819164E+03  d E =-.524019E-23
  in kB       0.15474     0.21475     0.00651     0.02971    -0.09012     0.10734
  largest force 4.3 meV/Å
point 20
DAV:  14    -0.448191649856E+03   -0.56585E-07   -0.22151E-07  2528   0.719E-03
   1 F= -.44819165E+03 E0= -.44819165E+03  d E =-.640037E-29
  in kB       0.45213     0.51603     0.30666     0.03020    -0.08833     0.10753
  largest force 2.8 meV/Å
point 21
DAV:  14    -0.448191648445E+03   -0.19325E-07   -0.52691E-08  2384   0.330E-03
   1 F= -.44819165E+03 E0= -.44819165E+03  d E =-.650600E-17
  in kB       0.45901     0.52189     0.31392     0.03077    -0.08845     0.10782
  largest force 2.7 meV/Å
```

The last point's cell, and its atoms' positions in Å and forces in eV/Å, follow. The atoms are in the order 4 O, 28 F, 5 Mg, 8 Zn and 5 Sn.

```
  volume of cell :      632.34
      direct lattice vectors                 reciprocal lattice vectors
     6.449775500 -0.000991600 -0.004584200     0.155044974 -0.014204731  0.004223193
     0.910233200  9.933537100 -0.005650800    -0.000009375  0.100650046 -0.034962184
     0.045252700  3.427708700  9.867765000     0.000072023  0.000051039  0.101322011

 POSITION                                       TOTAL-FORCE (eV/Angst)
 -----------------------------------------------------------------------------------
      5.69630      6.99612      3.08201        -0.000404      0.000303     -0.000236
      3.20117      8.19059      8.12290         0.000275     -0.000186      0.000208
      2.83873      7.07816      4.92607        -0.000361      0.000178      0.000247
      1.61745      6.19355      7.17983        -0.000132     -0.000449     -0.000027
      5.98378      5.36857      1.07505        -0.000220     -0.000259      0.000425
      6.09692      7.79433      8.53351         0.000330      0.000440      0.000104
      4.18916      4.46185      3.39931        -0.000354      0.000421      0.000126
      1.63304      3.85064      0.43786         0.000025      0.000361      0.000049
      2.68387      2.20166      2.71233         0.000182     -0.000256     -0.000366
      2.75765      4.49677      9.58770        -0.000048     -0.000054      0.000065
      4.83357      0.74708      1.57545         0.000224     -0.000487     -0.000339
      6.24901      3.04843      2.35995        -0.001301     -0.000506      0.000156
      6.23848     10.50143      7.22057         0.000017      0.000328     -0.000201
      3.31755      5.81428      1.19394        -0.000288     -0.000517      0.000662
      4.12619      3.29736      0.55123         0.000081      0.000418     -0.000263
      1.89951     12.57744      8.74575         0.000743     -0.000526      0.000895
      3.84783      8.70863      0.88374        -0.000644      0.000365     -0.000098
      3.78554      9.71385      5.95070        -0.000355      0.000137      0.000438
      6.32885      5.29370      9.31684         0.000074      0.000026     -0.000408
      4.14431     10.54334      8.92597         0.000739      0.000405      0.000106
      1.56465      4.96517      3.06289        -0.000438     -0.001268      0.000102
      5.48636      7.68898      6.06646        -0.000099      0.000646      0.000089
      5.69822     12.93144      8.71884         0.000475     -0.000202     -0.000633
      4.65294      1.76572      4.59163        -0.000015     -0.000892      0.000134
      3.25694      2.38492      6.78856         0.000023      0.000717     -0.000563
      4.33766      5.47484      7.36228        -0.000052      0.000081     -0.000469
      6.60704      8.21112      0.86810        -0.000853      0.000041     -0.000682
      6.80262      9.34184      3.83313         0.002134     -0.001040      0.001310
      6.52999      5.17876      5.24266        -0.000723      0.000251      0.000004
      3.89416      9.59555      3.42611         0.002528      0.000805      0.000464
      0.88663      1.65470      4.70336        -0.000215      0.000815     -0.000907
      1.81398     10.33607      1.68471         0.000094     -0.000927      0.000022
      2.93427      3.99706      2.01062         0.000089      0.000124      0.000067
      6.07326      3.52229      0.45227         0.000090      0.000165     -0.000108
      3.79872     10.50645      1.65736        -0.000010      0.000008     -0.000064
      3.80432     12.55364      8.75724         0.000146      0.000132     -0.000165
      6.12120      0.06671      0.14344         0.000113      0.000097     -0.000203
      6.06910      1.26345      3.16147        -0.000290     -0.000330     -0.000035
      2.96848      6.28183      8.71094        -0.000023      0.000239     -0.000082
      4.89353      9.06949      7.54250         0.000044      0.000549     -0.000004
      4.93786      7.07227      1.22307        -0.000131     -0.000058     -0.000246
      3.67182     11.26018      4.69501         0.000115      0.000606      0.000477
      6.16125      6.04490      7.24803        -0.000354      0.001110     -0.000505
      6.02697      4.99813      3.27413        -0.000156      0.000028      0.000101
      4.51802      7.85700      4.33051         0.000205      0.000524     -0.000075
      5.47182      2.55100      6.59744         0.000175      0.001196     -0.000555
      2.07195      9.50005      9.33288         0.000134      0.000417     -0.000423
      2.42765      5.07511      5.51060        -0.000416     -0.002083     -0.000039
      1.23621      7.73374      2.78976         0.000260     -0.000393      0.000483
      1.85785      8.26727      6.36616        -0.001433     -0.001501      0.000963
 -----------------------------------------------------------------------------------
    total drift:                                0.006877      0.015357     -0.039479
```

This is the unstrained structure of polymorph F1. Reduced by its symmetry, with the conventional cell in Å and degrees and one atom of each site, it is:

```
P1; a 6.450, b 9.975, c 10.446, α 70.9, β 89.8, γ 84.8
Mg 0.407 0.332 0.204
Mg 0.894 0.339 0.046
Mg 0.447 0.999 0.169
Mg 0.449 0.957 0.888
Mg 0.949 0.002 0.015
Zn 0.936 0.017 0.321
Zn 0.408 0.328 0.883
Zn 0.662 0.649 0.765
Zn 0.670 0.669 0.125
Zn 0.429 0.969 0.477
Zn 0.900 0.355 0.735
Zn 0.877 0.389 0.332
Zn 0.607 0.639 0.440
Sn 0.840 0.026 0.669
Sn 0.226 0.630 0.946
Sn 0.328 0.318 0.559
Sn 0.094 0.681 0.283
Sn 0.198 0.610 0.646
O 0.797 0.596 0.313
O 0.414 0.540 0.824
O 0.360 0.540 0.500
O 0.193 0.372 0.728
F 0.856 0.503 0.110
F 0.871 0.486 0.865
F 0.600 0.330 0.345
F 0.200 0.372 0.045
F 0.396 0.127 0.275
F 0.404 0.117 0.972
F 0.745 0.020 0.160
F 0.936 0.224 0.240
F 0.849 0.804 0.733
F 0.437 0.543 0.122
F 0.595 0.313 0.056
F 0.153 0.960 0.887
F 0.477 0.846 0.090
F 0.474 0.770 0.604
F 0.945 0.207 0.945
F 0.530 0.749 0.905
F 0.185 0.393 0.311
F 0.767 0.562 0.615
F 0.737 0.997 0.884
F 0.716 0.017 0.466
F 0.500 0.003 0.688
F 0.626 0.294 0.747
F 0.911 0.796 0.089
F 0.938 0.806 0.389
F 0.961 0.338 0.532
F 0.482 0.846 0.348
F 0.134 0.002 0.477
F 0.142 0.981 0.171
Mg has 6 F at 1.90–2.05 Å; Zn has 4 to 6 O/F at 1.90–2.28 Å; Sn has 3 or 4 O/F at 2.09–2.36 Å.
```

Tensors and directions refer to the frame that has x along a and y in the plane of a and b. In it the conventional cell's vectors, in Å, are:

```
a = 6.4498 -0.0010 -0.0046
b = 0.9102 9.9335 -0.0057
c = 0.0453 3.4277 9.8678
```

### The strained cells

Hooke's law in Voigt's notation is σ = C ε, where the indices 1 to 6 stand for xx, yy, zz, yz, xz and xy, and a shear is the engineering strain, twice the tensor's entry. The symmetry of this cell leaves 21 independent constants. Each strain gives six stresses, and 6 strains fix them all. Each is taken with both signs, and half the difference of the two stresses is used, which cancels the stress at rest and the term of second order. In each run the first point has the atoms carried along by the strain, and the later ones relax them at a fixed cell. The last geometry is calculated again, from its own orbitals, since the stress settles later than the energy. The forces' change between such repeats is their noise, and can take them a little over the limit.

Strain 1 is ε₁ = 1%.

```
point 1
DAV:  17    -0.448165023229E+03   -0.34527E-06   -0.17751E-06  2816   0.177E-02
   1 F= -.44816502E+03 E0= -.44816502E+03  d E =-.122062E-10
  in kB     -18.98530    -5.54056    -7.37518    -0.46408    -0.72037     0.31547
  largest force 183.4 meV/Å
point 2
DAV:  13    -0.448181728996E+03    0.20944E-05   -0.40233E-06  2872   0.506E-02
   1 F= -.44818173E+03 E0= -.44818173E+03  d E =-.230824E-11
  in kB     -11.00998    -2.35052    -3.49639     0.03580    -0.23006     0.25435
  largest force 19.7 meV/Å
point 3
DAV:  12    -0.448182124272E+03    0.24525E-05   -0.50490E-06  2960   0.334E-02
   1 F= -.44818212E+03 E0= -.44818212E+03  d E =-.303750E-27
  in kB     -11.65414    -3.29611    -3.85419     0.08325    -0.19012     0.43735
  largest force 11.4 meV/Å
point 4
DAV:  18    -0.448173154141E+03   -0.41913E-06   -0.55341E-06  3136   0.271E-02
   1 F= -.44817315E+03 E0= -.44817315E+03  d E =-.715702E-28
  in kB     -10.39378    -2.65063    -1.96280     0.29766    -0.27087     1.25723
  largest force 60.5 meV/Å
point 5
DAV:  19    -0.448181734086E+03   -0.70470E-06   -0.29341E-06  2496   0.237E-02
   1 F= -.44818173E+03 E0= -.44818173E+03  d E =-.104624E-23
  in kB     -11.25058    -2.89426    -3.27269     0.12708    -0.20511     0.56500
  largest force 13.1 meV/Å
point 6
DAV:  14    -0.448182059437E+03    0.24898E-06   -0.71725E-07  2432   0.159E-02
   1 F= -.44818206E+03 E0= -.44818206E+03  d E =-.799476E-22
  in kB     -11.38691    -2.99364    -3.45967     0.10777    -0.18265     0.48158
  largest force 10.3 meV/Å
point 7
DAV:  14    -0.448182150490E+03   -0.11772E-06   -0.89222E-07  2264   0.151E-02
   1 F= -.44818215E+03 E0= -.44818215E+03  d E =-.696917E-21
  in kB     -11.36176    -2.96194    -3.36304     0.10886    -0.11322     0.45530
  largest force 7.2 meV/Å
point 8
DAV:  14    -0.448182154833E+03   -0.21753E-06   -0.71461E-07  2288   0.143E-02
   1 F= -.44818215E+03 E0= -.44818215E+03  d E =-.469639E-20
  in kB     -11.40439    -2.99368    -3.52850     0.09651    -0.17582     0.43963
  largest force 7.6 meV/Å
point 9
DAV:  14    -0.448182059468E+03   -0.21777E-06   -0.90457E-07  2288   0.145E-02
   1 F= -.44818206E+03 E0= -.44818206E+03  d E =-.105920E-19
  in kB     -11.36031    -2.95306    -3.64695     0.05730    -0.21785     0.38344
  largest force 6.5 meV/Å
point 10
DAV:  14    -0.448182129183E+03   -0.10469E-06   -0.98177E-07  2240   0.122E-02
   1 F= -.44818213E+03 E0= -.44818213E+03  d E =-.143087E-19
  in kB     -11.44384    -3.02781    -3.69482     0.05859    -0.22743     0.38785
  largest force 10.4 meV/Å
point 11
DAV:  14    -0.448182117054E+03   -0.19642E-06   -0.85242E-07  2240   0.145E-02
   1 F= -.44818212E+03 E0= -.44818212E+03  d E =-.144230E-19
  in kB     -11.42856    -2.91351    -3.66672     0.06081    -0.15497     0.35518
  largest force 7.2 meV/Å
point 12
DAV:  14    -0.448182139229E+03   -0.99499E-07   -0.10363E-06  2264   0.174E-02
   1 F= -.44818214E+03 E0= -.44818214E+03  d E =-.919806E-20
  in kB     -11.36857    -2.91463    -3.58523     0.06225    -0.11894     0.37866
  largest force 7.0 meV/Å
point 13
DAV:  17    -0.448177318161E+03   -0.71374E-06   -0.83321E-06  3408   0.294E-02
   1 F= -.44817732E+03 E0= -.44817732E+03  d E =-.147290E-22
  in kB     -10.85804    -2.76963    -2.79908     0.20392     0.48465     0.65191
  largest force 41.1 meV/Å
point 14
DAV:  17    -0.448182125358E+03   -0.79883E-06   -0.30398E-06  2680   0.244E-02
   1 F= -.44818213E+03 E0= -.44818213E+03  d E =-.457628E-20
  in kB     -10.98562    -2.58730    -3.16840     0.09329    -0.08313     0.42187
  largest force 8.4 meV/Å
point 15
DAV:  14    -0.448182191668E+03   -0.11514E-06   -0.89173E-07  2264   0.138E-02
   1 F= -.44818219E+03 E0= -.44818219E+03  d E =-.685887E-20
  in kB     -11.35661    -2.93448    -3.54616     0.08145    -0.09328     0.39991
  largest force 14.4 meV/Å
point 16
DAV:  14    -0.448182182633E+03   -0.19956E-06   -0.10846E-06  2240   0.153E-02
   1 F= -.44818218E+03 E0= -.44818218E+03  d E =-.939177E-20
  in kB     -11.31519    -2.91458    -3.54632     0.07103    -0.09032     0.41321
  largest force 16.8 meV/Å
point 17
DAV:  14    -0.448182161278E+03    0.16466E-06   -0.11102E-06  2240   0.157E-02
   1 F= -.44818216E+03 E0= -.44818216E+03  d E =-.854795E-20
  in kB     -11.18026    -2.75926    -3.37062     0.09350    -0.07074     0.41459
  largest force 5.6 meV/Å
point 18
DAV:  14    -0.448182164405E+03    0.14414E-07   -0.12214E-07  2096   0.520E-03
   1 F= -.44818216E+03 E0= -.44818216E+03  d E =-.884440E-20
  in kB     -11.37325    -2.95434    -3.56398     0.09338    -0.07180     0.41336
  largest force 5.1 meV/Å
point 19
DAV:  14    -0.448182165289E+03   -0.23138E-07   -0.18392E-08  2048   0.204E-03
   1 F= -.44818217E+03 E0= -.44818217E+03  d E =-.909482E-20
  in kB     -11.36087    -2.94240    -3.55188     0.09327    -0.07189     0.41326
  largest force 4.9 meV/Å
```

The last point's cell, positions and forces are:

```
  volume of cell :      638.66
      direct lattice vectors                 reciprocal lattice vectors
     6.514273300 -0.000991600 -0.004584200     0.153509874 -0.014204730  0.004223193
     0.919335500  9.933537100 -0.005650800    -0.000009283  0.100650046 -0.034962184
     0.045705200  3.427708700  9.867765000     0.000071310  0.000051039  0.101322011

 POSITION                                       TOTAL-FORCE (eV/Angst)
 -----------------------------------------------------------------------------------
      5.74380      6.99068      3.07956        -0.000347      0.000368     -0.000860
      3.23432      8.19133      8.11853        -0.000105     -0.000462      0.000337
      2.88603      7.07268      4.94512        -0.000918      0.000141     -0.001567
      1.63234      6.19404      7.18436        -0.000193     -0.000424      0.000182
      6.03750      5.36981      1.07289         0.002560      0.001074     -0.001254
      6.14878      7.79511      8.52920        -0.002674     -0.000351     -0.000348
      4.23745      4.46599      3.39270         0.000868      0.002748      0.000662
      1.64987      3.86354      0.43529        -0.000266     -0.001904      0.001644
      2.71907      2.20166      2.70469         0.002621     -0.000847      0.001575
      2.79939      4.50010      9.58854         0.000520     -0.000355      0.000664
      4.88223      0.74454      1.57585         0.001113      0.000332      0.000162
      6.30476      3.04887      2.35658        -0.002153      0.000633     -0.000048
      6.28304     10.49412      7.21833        -0.000242     -0.000959      0.001292
      3.34954      5.82226      1.20011         0.001339     -0.002161     -0.000803
      4.16851      3.31013      0.54741         0.000018      0.000104     -0.000018
      1.93480     12.58270      8.76760         0.001351     -0.001084      0.001178
      3.89573      8.70632      0.88801         0.002435      0.000058      0.000072
      3.81234      9.72630      5.95837        -0.002454     -0.000237     -0.000352
      6.39205      5.29486      9.31966         0.000177      0.000490     -0.001013
      4.18773     10.53974      8.93052        -0.002509      0.000171     -0.001723
      1.57303      4.95402      3.05953         0.000774     -0.003818      0.002883
      5.54623      7.70196      6.06135        -0.004637     -0.001377     -0.000260
      5.75718     12.92211      8.72820         0.000801      0.000850     -0.000778
      4.68706      1.75786      4.59169         0.000529      0.001283      0.000349
      3.29795      2.39818      6.80020         0.001689     -0.000785     -0.001495
      4.39845      5.49007      7.36599        -0.000191     -0.000302      0.000788
      6.67036      8.20863      0.87588        -0.002100      0.001729     -0.000352
      6.85158      9.34511      3.82572         0.002480      0.001461      0.001862
      6.60521      5.18667      5.24003        -0.000391      0.002002      0.000150
      3.93852      9.58579      3.42515        -0.000242     -0.001356      0.000127
      0.90512      1.64333      4.67994         0.001112      0.003043     -0.000820
      1.83570     10.33402      1.68484         0.000836     -0.000274      0.000754
      2.96684      4.00314      2.01141         0.000099      0.000068     -0.000188
      6.13018      3.52614      0.44811        -0.000066     -0.000014     -0.000137
      3.84088     10.50252      1.65758        -0.000012     -0.000104     -0.000286
      3.84717     12.55518      8.76552        -0.000038     -0.000096     -0.000322
      6.18532      0.06570      0.14499        -0.000041     -0.000145     -0.000140
      6.12485      1.26401      3.16019         0.000505      0.000642      0.000231
      3.00940      6.28203      8.70489        -0.000104      0.000144     -0.000404
      4.93370      9.06578      7.53841        -0.000441     -0.000246     -0.000116
      4.98485      7.06761      1.21973         0.000213      0.000080     -0.000654
      3.70537     11.25127      4.67612         0.000288      0.000055     -0.000119
      6.23132      6.05495      7.24561         0.000324     -0.000298     -0.000352
      6.08733      4.99133      3.27317         0.000006     -0.000340     -0.000130
      4.55871      7.83583      4.33235        -0.000454      0.000516      0.000233
      5.49960      2.54371      6.59924        -0.000535     -0.000205     -0.000507
      2.10691      9.49599      9.33649        -0.000256      0.000270     -0.000713
      2.44199      5.07625      5.51260        -0.001195     -0.000082     -0.000864
      1.21497      7.73619      2.78965         0.001865      0.000290      0.001345
      1.88973      8.26733      6.36490        -0.001960     -0.000323      0.000133
 -----------------------------------------------------------------------------------
    total drift:                               -0.001357      0.000909     -0.028463
```

Strain 1 reversed is ε₁ = −1%.

```
point 1
DAV:  22    -0.448139166053E+03    0.13520E-05   -0.15907E-06  2624   0.194E-02
   1 F= -.44813917E+03 E0= -.44813917E+03  d E =-.248959E-20
  in kB      21.23007     6.62864     8.15390     0.69573     0.59488    -0.14919
  largest force 199.4 meV/Å
point 2
DAV:  20    -0.448153543287E+03    0.21651E-06   -0.62232E-06  3024   0.369E-02
   1 F= -.44815354E+03 E0= -.44815354E+03  d E =-.163055E-11
  in kB      14.40779     4.96617     6.04627     0.03567     0.13073    -0.07095
  largest force 29.8 meV/Å
point 3
DAV:  12    -0.448153112826E+03    0.83161E-06   -0.74775E-06  3328   0.370E-02
   1 F= -.44815311E+03 E0= -.44815311E+03  d E =-.106535E-27
  in kB      14.04803     4.85944     5.83536    -0.07907     0.13127    -0.10261
  largest force 17.6 meV/Å
point 4
DAV:  12    -0.448153877754E+03   -0.69052E-06   -0.21192E-06  2624   0.256E-02
   1 F= -.44815388E+03 E0= -.44815388E+03  d E =-.176783E-25
  in kB      13.49429     4.34438     5.08627    -0.00810     0.08673    -0.14512
  largest force 13.0 meV/Å
point 5
DAV:  14    -0.448153714472E+03   -0.43338E-06   -0.18461E-06  2432   0.192E-02
   1 F= -.44815371E+03 E0= -.44815371E+03  d E =-.298913E-24
  in kB      13.06980     4.19129     4.55516    -0.06840     0.00107    -0.23046
  largest force 15.6 meV/Å
point 6
DAV:  14    -0.448153898373E+03    0.64085E-06   -0.21702E-06  2432   0.208E-02
   1 F= -.44815390E+03 E0= -.44815390E+03  d E =-.367643E-23
  in kB      13.31407     4.27918     4.92422    -0.03759     0.02741    -0.17585
  largest force 7.4 meV/Å
point 7
DAV:  14    -0.448153781042E+03   -0.69587E-07   -0.11216E-06  2432   0.149E-02
   1 F= -.44815378E+03 E0= -.44815378E+03  d E =-.122511E-22
  in kB      12.85130     3.98418     4.54982    -0.07556    -0.04124    -0.21241
  largest force 12.6 meV/Å
point 8
DAV:  14    -0.448153844246E+03    0.21009E-06   -0.86915E-07  2432   0.131E-02
   1 F= -.44815384E+03 E0= -.44815384E+03  d E =-.381372E-22
  in kB      13.03310     4.10309     4.69593    -0.05187     0.00874    -0.14516
  largest force 12.1 meV/Å
point 9
DAV:  14    -0.448153900014E+03    0.80596E-07   -0.61650E-07  2288   0.115E-02
   1 F= -.44815390E+03 E0= -.44815390E+03  d E =-.203440E-24
  in kB      13.23471     4.17046     4.83204    -0.08324    -0.01847    -0.17707
  largest force 7.3 meV/Å
point 10
DAV:  14    -0.448153864755E+03   -0.19962E-06   -0.83959E-07  2264   0.152E-02
   1 F= -.44815386E+03 E0= -.44815386E+03  d E =-.344490E-24
  in kB      13.18746     4.16556     4.75197    -0.09584    -0.05415    -0.11017
  largest force 8.8 meV/Å
point 11
DAV:  14    -0.448152872156E+03   -0.84721E-06   -0.13950E-06  2456   0.176E-02
   1 F= -.44815287E+03 E0= -.44815287E+03  d E =-.707832E-25
  in kB      12.92049     4.03337     4.46345    -0.17194    -0.21270     0.14784
  largest force 17.4 meV/Å
point 12
DAV:  14    -0.448153722274E+03   -0.65651E-07   -0.12054E-06  2432   0.148E-02
   1 F= -.44815372E+03 E0= -.44815372E+03  d E =-.492736E-24
  in kB      12.94935     4.02223     4.58757    -0.10030    -0.08647    -0.03689
  largest force 22.9 meV/Å
point 13
DAV:  14    -0.448153818544E+03    0.13525E-06   -0.62618E-07  2288   0.127E-02
   1 F= -.44815382E+03 E0= -.44815382E+03  d E =-.101835E-23
  in kB      13.03067     4.11063     4.69855    -0.09285    -0.04200    -0.09512
  largest force 10.5 meV/Å
point 14
DAV:  14    -0.448153844924E+03   -0.85180E-07   -0.91089E-07  2240   0.139E-02
   1 F= -.44815384E+03 E0= -.44815384E+03  d E =-.227415E-23
  in kB      13.05308     4.09180     4.69046    -0.09541    -0.05795    -0.09296
  largest force 13.7 meV/Å
point 15
DAV:  14    -0.448153832374E+03   -0.20900E-06   -0.86734E-07  2240   0.125E-02
   1 F= -.44815383E+03 E0= -.44815383E+03  d E =-.654918E-23
  in kB      13.07965     4.10209     4.66246    -0.12807    -0.07404    -0.11375
  largest force 9.1 meV/Å
point 16
DAV:  14    -0.448153832559E+03   -0.14137E-07   -0.79918E-07  2288   0.143E-02
   1 F= -.44815383E+03 E0= -.44815383E+03  d E =-.423935E-23
  in kB      12.99463     4.08658     4.67520    -0.09883     0.00343    -0.11842
  largest force 13.9 meV/Å
point 17
DAV:  14    -0.448153813991E+03   -0.16617E-06   -0.14540E-06  2240   0.181E-02
   1 F= -.44815381E+03 E0= -.44815381E+03  d E =-.583474E-23
  in kB      13.05148     4.08527     4.69503    -0.07677    -0.07372    -0.10209
  largest force 18.4 meV/Å
point 18
DAV:  14    -0.448153828183E+03   -0.41326E-06   -0.15830E-06  2352   0.183E-02
   1 F= -.44815383E+03 E0= -.44815383E+03  d E =-.131667E-22
  in kB      13.21187     4.27286     4.72725    -0.15291    -0.01865    -0.14100
  largest force 9.3 meV/Å
point 19
DAV:  14    -0.448153897311E+03    0.19263E-06   -0.14022E-06  2408   0.208E-02
   1 F= -.44815390E+03 E0= -.44815390E+03  d E =-.242299E-22
  in kB      13.67971     4.62365     5.28880    -0.08387    -0.01872    -0.18089
  largest force 6.3 meV/Å
point 20
DAV:  14    -0.448153899166E+03    0.98640E-07   -0.16003E-07  2120   0.536E-03
   1 F= -.44815390E+03 E0= -.44815390E+03  d E =-.267956E-22
  in kB      13.22360     4.16259     4.82161    -0.08255    -0.01854    -0.17762
  largest force 6.4 meV/Å
point 21
DAV:  14    -0.448153899986E+03   -0.99390E-08   -0.28543E-08  2048   0.250E-03
   1 F= -.44815390E+03 E0= -.44815390E+03  d E =-.295326E-22
  in kB      13.22997     4.16871     4.82801    -0.08256    -0.01835    -0.17748
  largest force 6.4 meV/Å
```

The last point's cell, positions and forces are:

```
  volume of cell :      626.02
      direct lattice vectors                 reciprocal lattice vectors
     6.385277700 -0.000991600 -0.004584200     0.156611086 -0.014204731  0.004223193
     0.901130900  9.933537100 -0.005650800    -0.000009470  0.100650046 -0.034962184
     0.044800200  3.427708700  9.867765000     0.000072750  0.000051039  0.101322011

 POSITION                                       TOTAL-FORCE (eV/Angst)
 -----------------------------------------------------------------------------------
      5.64590      7.00149      3.08406         0.001063     -0.000370     -0.000146
      3.17173      8.19016      8.12719         0.000305     -0.000133     -0.000266
      2.79372      7.07950      4.90961         0.000626      0.000690     -0.001042
      1.60465      6.19165      7.17568        -0.000130      0.000236      0.000308
      5.92640      5.36707      1.07803         0.000123     -0.000642      0.000209
      6.04881      7.79522      8.53836         0.000568      0.000193      0.000560
      4.13856      4.45515      3.40634        -0.000410     -0.000407     -0.000161
      1.61599      3.84232      0.43875        -0.000133     -0.000819      0.000142
      2.64691      2.20104      2.71721        -0.001141     -0.000560     -0.000114
      2.71584      4.49358      9.58716        -0.001332      0.000242     -0.000519
      4.78453      0.74936      1.57361         0.000178      0.000361     -0.000142
      6.19147      3.04770      2.36227         0.000952     -0.000515     -0.000056
      6.19553     10.51286      7.21736         0.000898      0.000098     -0.000043
      3.28178      5.80786      1.18982         0.000220     -0.001156     -0.000524
      4.08205      3.28560      0.55494         0.000287     -0.001231      0.000408
      1.86484     12.57251      8.72378        -0.000881     -0.000245     -0.000383
      3.79698      8.71130      0.87862        -0.000807     -0.000248      0.000212
      3.76177      9.70161      5.94338         0.000782     -0.000772     -0.000591
      6.26636      5.29312      9.31547         0.000421     -0.000684     -0.000183
      4.10773     10.54615      8.92415         0.000302      0.000512     -0.000037
      1.55343      4.97583      3.06557         0.000574      0.000920     -0.000133
      5.43158      7.67728      6.07338        -0.000512     -0.001721      0.000824
      5.63984     12.94207      8.70900        -0.000355      0.000380      0.000288
      4.61676      1.77614      4.59021         0.000348      0.000874     -0.000158
      3.21461      2.37349      6.77940        -0.001483     -0.000530     -0.000312
      4.27986      5.46054      7.35998        -0.000392     -0.001833     -0.000017
      6.54287      8.21254      0.85970         0.000413      0.000282     -0.000679
      6.75188      9.33897      3.84205         0.001009     -0.001101     -0.000882
      6.45428      5.17417      5.24347         0.000044     -0.000796     -0.000065
      3.85400      9.60328      3.42693        -0.001009      0.000578     -0.000454
      0.86890      1.66456      4.72376        -0.000496     -0.000457      0.001641
      1.79073     10.33577      1.68570        -0.000171     -0.000569      0.000126
      2.89921      3.99127      2.00986         0.000188      0.000083      0.000035
      6.01426      3.51925      0.45621        -0.000077     -0.000093     -0.000132
      3.75604     10.50933      1.65720         0.000523     -0.000177     -0.000144
      3.76191     12.55172      8.74994         0.000137     -0.000007     -0.000222
      6.05772      0.06706      0.14165         0.000285     -0.000302     -0.000323
      6.01156      1.26262      3.16217         0.000735     -0.000362     -0.000020
      2.92823      6.28184      8.71765        -0.000937      0.000845      0.000281
      4.85826      9.07574      7.54697        -0.000313      0.000108     -0.000015
      4.88740      7.07751      1.22697         0.000488     -0.000299     -0.000423
      3.63845     11.26562      4.71098         0.002085      0.002402      0.001397
      6.09424      6.03347      7.25206         0.000001     -0.000041     -0.000901
      5.96305      5.00543      3.27322        -0.000338      0.000820      0.000031
      4.47896      7.87287      4.33453        -0.000228      0.002006     -0.000364
      5.44156      2.56322      6.59392         0.001938     -0.000330      0.000427
      2.03782      9.50369      9.32762        -0.000233     -0.000084     -0.000138
      2.41083      5.07023      5.50797        -0.001654      0.003210      0.000210
      1.25424      7.73132      2.79125         0.003111     -0.001495      0.002066
      1.82988      8.26537      6.36772        -0.005575      0.003137      0.000423
 -----------------------------------------------------------------------------------
    total drift:                                0.024150      0.013998     -0.020074
```

Strain 2 is ε₂ = 1%.

```
point 1
DAV:  16    -0.448168415029E+03    0.18441E-05   -0.18570E-06  2816   0.162E-02
   1 F= -.44816842E+03 E0= -.44816842E+03  d E =-.423877E-25
  in kB      -5.46709   -17.58589    -6.66084     0.17837     0.55616     0.32144
  largest force 243.3 meV/Å
point 2
DAV:  19    -0.448184042916E+03   -0.15775E-05   -0.12012E-06  2576   0.163E-02
   1 F= -.44818404E+03 E0= -.44818404E+03  d E =-.598491E-31
  in kB      -2.97439    -9.89586    -4.98652    -0.26988     1.26786    -0.25845
  largest force 22.9 meV/Å
point 3
DAV:  12    -0.448184545502E+03    0.12356E-05   -0.12415E-05  4056   0.298E-02
   1 F= -.44818455E+03 E0= -.44818455E+03  d E =-.140789E-25
  in kB      -2.84182    -9.73690    -4.45058    -0.20304     1.12882    -0.06284
  largest force 12.3 meV/Å
point 4
DAV:  11    -0.448184607983E+03    0.21440E-05   -0.10909E-05  3896   0.339E-02
   1 F= -.44818461E+03 E0= -.44818461E+03  d E =-.801505E-22
  in kB      -2.85013    -9.93008    -4.44309    -0.21097     1.22885    -0.15069
  largest force 8.1 meV/Å
point 5
DAV:  14    -0.448184621652E+03    0.40352E-06   -0.94037E-07  2432   0.158E-02
   1 F= -.44818462E+03 E0= -.44818462E+03  d E =-.360556E-22
  in kB      -2.92320   -10.04344    -4.54983    -0.20716     1.18691    -0.06705
  largest force 4.5 meV/Å
point 6
DAV:  14    -0.448184641755E+03   -0.92252E-07   -0.77785E-07  2240   0.102E-02
   1 F= -.44818464E+03 E0= -.44818464E+03  d E =-.261171E-20
  in kB      -2.92745   -10.03952    -4.51576    -0.20860     1.17342    -0.04275
  largest force 16.3 meV/Å
point 7
DAV:  14    -0.448184636676E+03   -0.11091E-06   -0.10144E-06  2240   0.145E-02
   1 F= -.44818464E+03 E0= -.44818464E+03  d E =-.447686E-19
  in kB      -2.91423    -9.98626    -4.52873    -0.19906     1.20138    -0.07731
  largest force 12.3 meV/Å
point 8
DAV:  14    -0.448184575216E+03   -0.20063E-06   -0.90388E-07  2264   0.153E-02
   1 F= -.44818458E+03 E0= -.44818458E+03  d E =-.189610E-18
  in kB      -2.88602   -10.03324    -4.52563    -0.21686     1.18324    -0.05010
  largest force 7.9 meV/Å
point 9
DAV:  14    -0.448184587617E+03   -0.72992E-07   -0.99929E-07  2240   0.130E-02
   1 F= -.44818459E+03 E0= -.44818459E+03  d E =-.863019E-18
  in kB      -2.92784   -10.03084    -4.55493    -0.20487     1.16827    -0.05380
  largest force 14.7 meV/Å
point 10
DAV:  14    -0.448184545817E+03    0.17579E-07   -0.90889E-07  2336   0.116E-02
   1 F= -.44818455E+03 E0= -.44818455E+03  d E =-.412051E-17
  in kB      -2.86154    -9.85765    -4.40941    -0.19431     1.18608    -0.03822
  largest force 24.8 meV/Å
point 11
DAV:  14    -0.448184626469E+03   -0.52896E-07   -0.99316E-07  2264   0.152E-02
   1 F= -.44818463E+03 E0= -.44818463E+03  d E =-.553164E-17
  in kB      -2.93785   -10.02867    -4.55066    -0.21594     1.20040    -0.04487
  largest force 15.5 meV/Å
point 12
DAV:  14    -0.448184377996E+03    0.33117E-06   -0.11552E-06  2432   0.178E-02
   1 F= -.44818438E+03 E0= -.44818438E+03  d E =-.730968E-17
  in kB      -2.88975   -10.21801    -4.52048    -0.18427     1.15453    -0.03133
  largest force 34.8 meV/Å
point 13
DAV:  14    -0.448184648166E+03    0.95752E-07   -0.13791E-06  2432   0.157E-02
   1 F= -.44818465E+03 E0= -.44818465E+03  d E =-.176239E-16
  in kB      -2.87456    -9.97789    -4.45155    -0.19501     1.19205    -0.03513
  largest force 10.9 meV/Å
point 14
DAV:  14    -0.448184605356E+03   -0.10661E-06   -0.95678E-07  2240   0.126E-02
   1 F= -.44818461E+03 E0= -.44818461E+03  d E =-.245185E-16
  in kB      -2.89942    -9.97596    -4.46492    -0.21096     1.18505    -0.04966
  largest force 8.6 meV/Å
point 15
DAV:  14    -0.448184640125E+03    0.21995E-07   -0.72465E-07  2240   0.136E-02
   1 F= -.44818464E+03 E0= -.44818464E+03  d E =-.297565E-16
  in kB      -2.87142   -10.00167    -4.43739    -0.22046     1.17640    -0.04750
  largest force 8.5 meV/Å
point 16
DAV:  14    -0.448184615374E+03    0.26186E-07   -0.73956E-07  2264   0.137E-02
   1 F= -.44818462E+03 E0= -.44818462E+03  d E =-.513941E-16
  in kB      -2.92767   -10.01264    -4.52533    -0.17029     1.18424    -0.01837
  largest force 16.3 meV/Å
point 17
DAV:  14    -0.448184641504E+03   -0.11399E-06   -0.77308E-07  2240   0.127E-02
   1 F= -.44818464E+03 E0= -.44818464E+03  d E =-.497174E-16
  in kB      -2.88706    -9.98317    -4.45436    -0.20724     1.17865    -0.03869
  largest force 4.7 meV/Å
point 18
DAV:  14    -0.448184642330E+03    0.72905E-08   -0.56912E-08  2048   0.325E-03
   1 F= -.44818464E+03 E0= -.44818464E+03  d E =-.549375E-16
  in kB      -2.90374    -9.99928    -4.47090    -0.20689     1.17888    -0.03833
  largest force 6.8 meV/Å
```

The last point's cell, positions and forces are:

```
  volume of cell :      638.66
      direct lattice vectors                 reciprocal lattice vectors
     6.449775500 -0.001001500 -0.004584200     0.155044974 -0.014064090  0.004223193
     0.910233200 10.032872500 -0.005650800    -0.000009376  0.099653511 -0.034962184
     0.045252700  3.461985800  9.867765000     0.000072023  0.000050533  0.101322011

 POSITION                                       TOTAL-FORCE (eV/Angst)
 -----------------------------------------------------------------------------------
      5.68615      7.06766      3.07401         0.001021     -0.000349      0.000854
      3.20568      8.27510      8.12984        -0.000302      0.000585      0.000374
      2.84516      7.15373      4.93639        -0.000350      0.002792      0.000139
      1.61870      6.27454      7.19071         0.000033      0.000808      0.000661
      5.97749      5.41633      1.08400        -0.000243      0.000215      0.000720
      6.09131      7.87128      8.53827         0.000474     -0.000227      0.000148
      4.19922      4.49832      3.40151         0.001154      0.000046     -0.000779
      1.63292      3.89513      0.44025         0.000514     -0.000363     -0.000321
      2.69219      2.21278      2.70143        -0.000818     -0.000654      0.000161
      2.76514      4.54096      9.58141        -0.000223      0.000422     -0.000727
      4.83455      0.75656      1.56746        -0.000550     -0.000308     -0.000210
      6.24608      3.07138      2.35967         0.000975     -0.000279      0.000460
      6.23166     10.60465      7.22243        -0.000936     -0.000456      0.001271
      3.31918      5.85931      1.20227         0.001194     -0.000723     -0.000028
      4.12236      3.33310      0.55212         0.000618     -0.000373      0.000191
      1.90200     12.71400      8.75087        -0.001020     -0.000248      0.000183
      3.85579      8.79991      0.88242         0.000111     -0.000147     -0.000064
      3.78429      9.81136      5.95459         0.000198     -0.000029     -0.000340
      6.32703      5.35489      9.32538         0.000360     -0.000230     -0.000189
      4.14982     10.64514      8.94152         0.000005      0.000017     -0.000743
      1.56205      4.99643      3.06934         0.000913      0.000552     -0.000299
      5.48723      7.77674      6.06491         0.000130      0.000109      0.000362
      5.69992     13.06411      8.71057        -0.000642      0.000706     -0.000466
      4.65009      1.76173      4.58659        -0.000116     -0.000302     -0.000839
      3.25707      2.39954      6.78910        -0.000659      0.000582     -0.000910
      4.33934      5.55386      7.37066         0.000474      0.001465      0.000132
      6.59936      8.30844      0.87010        -0.001918     -0.000136     -0.000092
      6.79596      9.43838      3.80827        -0.000476     -0.000572      0.000759
      6.53098      5.25289      5.24948         0.000106      0.000228     -0.000072
      3.89558      9.68586      3.42037         0.000835      0.000900      0.000027
      0.88931      1.64970      4.68849        -0.000287     -0.000882     -0.000088
      1.81619     10.43593      1.67919        -0.000500     -0.000545      0.000066
      2.93396      4.02647      2.02158        -0.000018      0.000500      0.000279
      6.07193      3.56021      0.45772        -0.000107      0.000230     -0.000147
      3.80034     10.60692      1.64945        -0.000019      0.000594      0.000126
      3.80588     12.67532      8.75978         0.000221      0.000477      0.000201
      6.12059      0.07775      0.13612         0.000146      0.000211      0.000202
      6.06976      1.27588      3.14819        -0.001021      0.000641      0.000156
      2.96929      6.34964      8.72252        -0.000157      0.000020     -0.000387
      4.89730      9.15811      7.54184        -0.000236      0.000046     -0.000205
      4.93227      7.13774      1.21169        -0.000199     -0.000144     -0.000506
      3.67162     11.34567      4.67957        -0.000358      0.000764      0.000406
      6.16193      6.11969      7.25314        -0.000105      0.000554     -0.000304
      6.02913      5.06184      3.27391         0.000511      0.000302     -0.000650
      4.51507      7.93720      4.32703         0.000286      0.000066     -0.000383
      5.46355      2.55500      6.58957         0.000804      0.001486     -0.000653
      2.08056      9.58001      9.34294        -0.000102      0.000890      0.000092
      2.43253      5.15204      5.52348        -0.001834     -0.006227      0.002072
      1.21687      7.82300      2.77915         0.001285     -0.000227      0.000516
      1.86196      8.34549      6.37151         0.000828     -0.002786     -0.001158
 -----------------------------------------------------------------------------------
    total drift:                                0.005820     -0.001161     -0.022312
```

Strain 2 reversed is ε₂ = −1%.

```
point 1
DAV:  14    -0.448140997101E+03    0.19386E-05   -0.69676E-06  3456   0.494E-02
   1 F= -.44814100E+03 E0= -.44814100E+03  d E =-.137563E-10
  in kB       7.36052    20.70614     8.34650    -0.14302    -0.84448    -0.17930
  largest force 267.6 meV/Å
point 2
DAV:  22    -0.448156200713E+03   -0.34985E-06   -0.73748E-06  3112   0.282E-02
   1 F= -.44815620E+03 E0= -.44815620E+03  d E =-.651339E-16
  in kB       4.35027    11.84838     6.24582     0.26598    -1.55702     0.40923
  largest force 31.5 meV/Å
point 3
DAV:  12    -0.448156716271E+03    0.12228E-05   -0.23315E-06  2840   0.304E-02
   1 F= -.44815672E+03 E0= -.44815672E+03  d E =-.221348E-11
  in kB       3.71763    11.08945     5.34993     0.41806    -1.40966     0.42643
  largest force 22.4 meV/Å
point 4
DAV:  12    -0.448156808556E+03   -0.90220E-06   -0.21102E-06  2624   0.254E-02
   1 F= -.44815681E+03 E0= -.44815681E+03  d E =-.145719E-27
  in kB       3.98889    11.32673     5.88948     0.39547    -1.55849     0.56985
  largest force 6.0 meV/Å
point 5
DAV:  14    -0.448156902698E+03    0.79192E-07   -0.74966E-07  2288   0.145E-02
   1 F= -.44815690E+03 E0= -.44815690E+03  d E =-.198025E-23
  in kB       4.06277    11.44957     5.98961     0.38533    -1.59119     0.58848
  largest force 9.2 meV/Å
point 6
DAV:  18    -0.448123745221E+03   -0.81374E-07   -0.32446E-06  2688   0.282E-02
   1 F= -.44812375E+03 E0= -.44812375E+03  d E =-.808967E-22
  in kB       4.50862    12.99572     7.15791     0.11284    -2.65706     0.88282
  largest force 128.8 meV/Å
point 7
DAV:  16    -0.448156910026E+03    0.11923E-05   -0.92745E-06  3416   0.369E-02
   1 F= -.44815691E+03 E0= -.44815691E+03  d E =-.203451E-22
  in kB       4.22449    11.69788     6.17200     0.37611    -1.61912     0.59763
  largest force 15.4 meV/Å
point 8
DAV:  14    -0.448157011654E+03   -0.82757E-07   -0.85874E-07  2432   0.129E-02
   1 F= -.44815701E+03 E0= -.44815701E+03  d E =-.494654E-22
  in kB       4.12405    11.61043     5.97877     0.38649    -1.54548     0.53498
  largest force 7.3 meV/Å
point 9
DAV:  14    -0.448157020739E+03   -0.17735E-06   -0.79965E-07  2240   0.138E-02
   1 F= -.44815702E+03 E0= -.44815702E+03  d E =-.267019E-22
  in kB       4.10977    11.57796     5.97544     0.39234    -1.55910     0.55292
  largest force 8.2 meV/Å
point 10
DAV:  14    -0.448157039533E+03   -0.23478E-06   -0.11445E-06  2240   0.150E-02
   1 F= -.44815704E+03 E0= -.44815704E+03  d E =-.549502E-22
  in kB       4.13277    11.60007     5.99966     0.39951    -1.53659     0.50102
  largest force 12.8 meV/Å
point 11
DAV:  14    -0.448157001891E+03   -0.27903E-06   -0.83303E-07  2240   0.152E-02
   1 F= -.44815700E+03 E0= -.44815700E+03  d E =-.337097E-22
  in kB       4.06655    11.55640     5.91875     0.40925    -1.55185     0.55358
  largest force 5.5 meV/Å
point 12
DAV:  14    -0.448157003170E+03   -0.34634E-08   -0.10671E-07  2144   0.399E-03
   1 F= -.44815700E+03 E0= -.44815700E+03  d E =-.410445E-22
  in kB       4.05354    11.54468     5.90681     0.40991    -1.55192     0.55364
  largest force 3.3 meV/Å
```

The last point's cell, positions and forces are:

```
  volume of cell :      626.02
      direct lattice vectors                 reciprocal lattice vectors
     6.449775500 -0.000981700 -0.004584200     0.155044974 -0.014348213  0.004223193
     0.910233200  9.834201700 -0.005650800    -0.000009375  0.101666714 -0.034962184
     0.045252700  3.393431600  9.867765000     0.000072023  0.000051554  0.101322011

 POSITION                                       TOTAL-FORCE (eV/Angst)
 -----------------------------------------------------------------------------------
      5.70660      6.92750      3.10162        -0.000130      0.001070      0.000427
      3.19775      8.10583      8.11490        -0.001269     -0.000090     -0.001144
      2.83287      7.00533      4.91657         0.000338     -0.000701     -0.000711
      1.61820      6.11225      7.16954        -0.000634     -0.001684      0.000253
      5.98550      5.32162      1.07274        -0.000667      0.000593      0.000073
      6.10429      7.71767      8.53084        -0.000206      0.000466      0.000311
      4.17830      4.42802      3.39315        -0.000595      0.000376     -0.000009
      1.63256      3.80449      0.43508        -0.001039     -0.000095      0.000328
      2.67575      2.19074      2.71913        -0.000473      0.000566      0.001042
      2.75005      4.45121      9.59234         0.000640     -0.000157     -0.000263
      4.83194      0.73505      1.58025        -0.000392     -0.000307     -0.000251
      6.25031      3.02214      2.35776         0.000190      0.002094      0.000349
      6.24401     10.39654      7.21411        -0.000590     -0.000946      0.002607
      3.31274      5.77099      1.18419        -0.000284      0.001017     -0.000167
      4.12993      3.26198      0.54891         0.000104     -0.000018     -0.000273
      1.89751     12.43892      8.74108        -0.000151      0.000101     -0.001066
      3.83879      8.61521      0.88291        -0.000250      0.000510     -0.000974
      3.79458      9.61374      5.93762        -0.000579     -0.000842      0.000720
      6.32993      5.23100      9.30830         0.000050      0.000363      0.000082
      4.12983     10.44171      8.90316         0.000696     -0.000455      0.001677
      1.56537      4.93114      3.05613        -0.000168      0.000333      0.000581
      5.49201      7.59944      6.07377         0.000863     -0.000355     -0.000168
      5.69710     12.79597      8.72523         0.000212     -0.000402     -0.000897
      4.65648      1.77284      4.59349         0.001369     -0.001081     -0.000586
      3.25675      2.37056      6.78496         0.000838      0.000720     -0.000210
      4.33628      5.39548      7.35330        -0.001137      0.000117      0.000505
      6.61024      8.11064      0.86894         0.000178     -0.000484      0.000207
      6.81115      9.24688      3.86097         0.001509      0.000322      0.000399
      6.53077      5.10265      5.23778         0.000414     -0.001267      0.000627
      3.89642      9.50747      3.42779        -0.000796      0.000243     -0.001307
      0.88406      1.66125      4.71407         0.000650     -0.000620      0.000154
      1.81136     10.23396      1.68823         0.000644     -0.000162     -0.001034
      2.93317      3.96808      1.99703        -0.000147      0.000116      0.000047
      6.07490      3.48575      0.44736        -0.000109      0.000101     -0.000100
      3.79647     10.40520      1.66194        -0.000052      0.000056      0.000412
      3.80351     12.43111      8.75210        -0.000251     -0.000468     -0.000282
      6.12093      0.05223      0.14987        -0.000240     -0.000411     -0.000330
      6.06724      1.24991      3.17051        -0.000249      0.001820     -0.001415
      2.96845      6.21414      8.70162        -0.000884     -0.000023      0.000670
      4.88995      8.98000      7.54449         0.000734      0.000009      0.000433
      4.93640      7.00775      1.25670        -0.000400     -0.000057     -0.000049
      3.67237     11.18099      4.70586         0.002436      0.000928     -0.000027
      6.16353      5.96374      7.24759         0.000438      0.000165     -0.000429
      6.02436      4.93567      3.27802         0.000717      0.000180      0.000231
      4.52374      7.78821      4.34689         0.000604     -0.001168      0.000300
      5.48084      2.54492      6.60279         0.000667      0.000925     -0.000705
      2.06309      9.42363      9.31872        -0.001132      0.001758      0.001049
      2.42656      5.00102      5.49738        -0.000246     -0.003280     -0.000487
      1.25608      7.64531      2.80212         0.000464     -0.000238      0.000786
      1.85334      8.18930      6.36295        -0.001684      0.000360     -0.001384
 -----------------------------------------------------------------------------------
    total drift:                                0.007962      0.042893     -0.002989
```

Strain 3 is ε₃ = 1%.

```
point 1
DAV:  17    -0.448171575698E+03   -0.18337E-06   -0.52550E-06  3216   0.352E-02
   1 F= -.44817158E+03 E0= -.44817158E+03  d E =-.757960E-17
  in kB      -6.56127    -5.93709   -15.37182     0.47122    -0.18783    -0.12398
  largest force 115.7 meV/Å
point 2
DAV:  16    -0.448189263376E+03   -0.17105E-05   -0.31555E-06  2680   0.246E-02
   1 F= -.44818926E+03 E0= -.44818926E+03  d E =-.153899E-16
  in kB      -3.00457    -3.86973    -7.35524     0.37997     0.22815     0.36780
  largest force 32.8 meV/Å
point 3
DAV:  12    -0.448190670852E+03    0.14865E-05   -0.63280E-06  3280   0.347E-02
   1 F= -.44819067E+03 E0= -.44819067E+03  d E =-.155203E-12
  in kB      -3.22708    -4.64062    -7.11529     0.51484     0.59391     0.64554
  largest force 14.4 meV/Å
point 4
DAV:  12    -0.448190617268E+03   -0.12369E-08   -0.21234E-06  2624   0.205E-02
   1 F= -.44819062E+03 E0= -.44819062E+03  d E =-.226420E-28
  in kB      -3.26431    -4.63412    -7.09862     0.57849     0.67100     0.75557
  largest force 10.7 meV/Å
point 5
DAV:  14    -0.448190604739E+03   -0.62030E-06   -0.12895E-06  2432   0.180E-02
   1 F= -.44819060E+03 E0= -.44819060E+03  d E =-.458679E-23
  in kB      -3.43956    -4.73578    -7.38791     0.58595     0.57244     0.66921
  largest force 8.5 meV/Å
point 6
DAV:  14    -0.448190658965E+03   -0.11550E-05   -0.10786E-06  2432   0.140E-02
   1 F= -.44819066E+03 E0= -.44819066E+03  d E =-.134505E-21
  in kB      -3.58796    -4.92053    -7.60649     0.53693     0.49769     0.57438
  largest force 8.0 meV/Å
point 7
DAV:  14    -0.448190763752E+03   -0.13139E-06   -0.74659E-07  2336   0.134E-02
   1 F= -.44819076E+03 E0= -.44819076E+03  d E =-.777052E-25
  in kB      -3.48287    -4.83353    -7.45056     0.52729     0.52201     0.64267
  largest force 6.6 meV/Å
point 8
DAV:  14    -0.448187688407E+03   -0.80664E-06   -0.44149E-06  2832   0.370E-02
   1 F= -.44818769E+03 E0= -.44818769E+03  d E =-.143632E-23
  in kB      -2.65154    -4.05582    -6.35673     0.52317     0.63026     1.18384
  largest force 53.4 meV/Å
point 9
DAV:  15    -0.448190757145E+03    0.51157E-06   -0.33125E-06  2600   0.293E-02
   1 F= -.44819076E+03 E0= -.44819076E+03  d E =-.465658E-24
  in kB      -3.38684    -4.70995    -7.33014     0.53076     0.56266     0.69148
  largest force 8.2 meV/Å
point 10
DAV:  14    -0.448190775587E+03   -0.72803E-07   -0.81311E-07  2240   0.127E-02
   1 F= -.44819078E+03 E0= -.44819078E+03  d E =-.114490E-23
  in kB      -3.42217    -4.75300    -7.38274     0.53668     0.54849     0.66791
  largest force 18.5 meV/Å
point 11
DAV:  14    -0.448190734235E+03   -0.84787E-07   -0.99692E-07  2240   0.136E-02
   1 F= -.44819073E+03 E0= -.44819073E+03  d E =-.207192E-23
  in kB      -3.46171    -4.80205    -7.44651     0.51792     0.54509     0.68686
  largest force 19.0 meV/Å
point 12
DAV:  14    -0.448190746549E+03    0.13776E-06   -0.92792E-07  2360   0.131E-02
   1 F= -.44819075E+03 E0= -.44819075E+03  d E =-.328403E-23
  in kB      -3.32023    -4.61650    -7.29985     0.52541     0.63592     0.66931
  largest force 6.6 meV/Å
point 13
DAV:  14    -0.448190760788E+03   -0.58317E-07   -0.80917E-07  2144   0.124E-02
   1 F= -.44819076E+03 E0= -.44819076E+03  d E =-.535008E-23
  in kB      -3.39803    -4.68472    -7.38951     0.52062     0.61544     0.66799
  largest force 10.2 meV/Å
point 14
DAV:  14    -0.448190740267E+03   -0.77969E-07   -0.52886E-07  2240   0.105E-02
   1 F= -.44819074E+03 E0= -.44819074E+03  d E =-.622925E-23
  in kB      -3.46300    -4.72900    -7.44959     0.51419     0.59486     0.65305
  largest force 7.4 meV/Å
point 15
DAV:  14    -0.448190749820E+03    0.16676E-07   -0.81001E-07  2240   0.143E-02
   1 F= -.44819075E+03 E0= -.44819075E+03  d E =-.134836E-22
  in kB      -3.43351    -4.73371    -7.38865     0.53013     0.54990     0.64149
  largest force 8.9 meV/Å
point 16
DAV:  14    -0.448190770799E+03   -0.70278E-07   -0.66283E-07  2240   0.116E-02
   1 F= -.44819077E+03 E0= -.44819077E+03  d E =-.193959E-22
  in kB      -3.38544    -4.68803    -7.37774     0.51007     0.59986     0.64631
  largest force 9.5 meV/Å
point 17
DAV:  14    -0.448190751211E+03   -0.12195E-07   -0.77490E-07  2240   0.117E-02
   1 F= -.44819075E+03 E0= -.44819075E+03  d E =-.200949E-22
  in kB      -3.48850    -4.79337    -7.45603     0.52325     0.53682     0.65296
  largest force 11.3 meV/Å
point 18
DAV:  14    -0.448190747300E+03   -0.23763E-06   -0.28515E-06  2240   0.245E-02
   1 F= -.44819075E+03 E0= -.44819075E+03  d E =-.182236E-22
  in kB      -3.83271    -5.14882    -7.79478     0.55280     0.58255     0.64161
  largest force 22.7 meV/Å
point 19
DAV:  14    -0.448190746720E+03   -0.49338E-07   -0.83906E-07  2264   0.150E-02
   1 F= -.44819075E+03 E0= -.44819075E+03  d E =-.221087E-22
  in kB      -3.32929    -4.62633    -7.30911     0.52392     0.63555     0.67029
  largest force 8.0 meV/Å
point 20
DAV:  14    -0.448190746961E+03   -0.44747E-08   -0.67382E-08  2120   0.360E-03
   1 F= -.44819075E+03 E0= -.44819075E+03  d E =-.246135E-22
  in kB      -3.32506    -4.62268    -7.30404     0.52426     0.63559     0.66993
  largest force 9.8 meV/Å
```

The last point's cell, positions and forces are:

```
  volume of cell :      638.66
      direct lattice vectors                 reciprocal lattice vectors
     6.449775500 -0.000991600 -0.004630000     0.155044974 -0.014204731  0.004181379
     0.910233200  9.933537100 -0.005707300    -0.000009375  0.100650046 -0.034616024
     0.045252700  3.427708700  9.966442700     0.000072022  0.000051038  0.100318822

 POSITION                                       TOTAL-FORCE (eV/Angst)
 -----------------------------------------------------------------------------------
      5.69508      6.99341      3.12622        -0.000152     -0.000466      0.000147
      3.18941      8.19042      8.19055         0.000634     -0.000652      0.000071
      2.83405      7.07680      4.99092         0.001339     -0.000042     -0.000738
      1.61431      6.18231      7.25164        -0.000125     -0.000209      0.000087
      5.98078      5.37633      1.09082        -0.001431     -0.001998      0.001413
      6.08101      7.79612      8.62207         0.001340     -0.000339     -0.000765
      4.18812      4.47260      3.40046         0.000218      0.000206      0.001394
      1.63060      3.85368      0.43270         0.000315     -0.001545      0.000117
      2.70448      2.19701      2.71442        -0.000544     -0.000585     -0.000273
      2.77331      4.49859      9.69168        -0.001028     -0.001356     -0.001384
      4.84061      0.74555      1.59442        -0.000020      0.000221     -0.000587
      6.24104      3.04732      2.36674         0.000833     -0.000070      0.000213
      6.22243     10.49890      7.29242         0.001789     -0.000611     -0.001048
      3.30785      5.82499      1.19012         0.000605      0.001013      0.002083
      4.12232      3.31047      0.54114         0.000287     -0.000284      0.000070
      1.91073     12.57776      8.86901         0.000366     -0.002518     -0.001685
      3.86422      8.70025      0.88872        -0.000532     -0.000790      0.000691
      3.78337      9.72333      5.99355        -0.001799      0.000280      0.000175
      6.33348      5.29557      9.42706         0.000211     -0.001580     -0.001780
      4.11730     10.54369      8.99733         0.000103     -0.000163     -0.000955
      1.56321      4.95468      3.07905         0.000227     -0.000594      0.001728
      5.47599      7.68317      6.14081         0.002282      0.000861     -0.001630
      5.71708     12.91633      8.82466        -0.000641     -0.000496      0.000617
      4.64760      1.77649      4.64810        -0.001008      0.000492     -0.000967
      3.26915      2.41913      6.89607        -0.001723     -0.000633     -0.001463
      4.34768      5.46822      7.45825        -0.000642     -0.000878     -0.000778
      6.61070      8.20811      0.90499        -0.000751     -0.000937     -0.000680
      6.80253      9.35161      3.86370         0.001628      0.000573      0.003983
      6.54707      5.18849      5.27694        -0.000567     -0.000849      0.000374
      3.90927      9.57712      3.44401        -0.000557      0.000807      0.000498
      0.90180      1.66045      4.70668        -0.001375      0.009517      0.001925
      1.82213     10.33042      1.70547         0.000105     -0.000181      0.001431
      2.93245      4.00044      2.01136        -0.000218      0.000068     -0.000062
      6.07056      3.53244      0.45445         0.000036      0.000141     -0.000243
      3.80510     10.49787      1.66546        -0.000154      0.000037     -0.000354
      3.81499     12.55636      8.86164        -0.000366     -0.000057     -0.000085
      6.12970      0.06458      0.16050         0.000050      0.000405     -0.000163
      6.06086      1.27301      3.19015         0.000271     -0.000824     -0.000256
      2.96576      6.28051      8.79302        -0.000274      0.000103      0.000037
      4.87813      9.07113      7.60864         0.000917     -0.000320      0.000559
      4.93356      7.06761      1.27212        -0.000530      0.000279     -0.000284
      3.67682     11.23252      4.68522        -0.000027      0.000537      0.000550
      6.16251      6.05040      7.35137        -0.000024     -0.000244     -0.000338
      6.03224      4.98850      3.30659         0.000161      0.000078     -0.001127
      4.51937      7.83306      4.39319        -0.000364      0.003035     -0.000600
      5.44705      2.55456      6.68586         0.000690      0.000652      0.000074
      2.07502      9.50981      9.41355        -0.000591      0.000883     -0.000954
      2.40659      5.07212      5.56153        -0.000662     -0.000755     -0.000594
      1.23173      7.73906      2.82580         0.002514      0.000087      0.002213
      1.85322      8.26418      6.43101        -0.000817     -0.000297     -0.000654
 -----------------------------------------------------------------------------------
    total drift:                               -0.004894     -0.004096      0.007811
```

Strain 3 reversed is ε₃ = −1%.

```
point 1
DAV:  15    -0.448145359970E+03    0.21572E-05   -0.28270E-06  2856   0.240E-02
   1 F= -.44814536E+03 E0= -.44814536E+03  d E =-.240918E-26
  in kB       8.98748     8.42922    18.25442    -0.49109     0.07170     0.47961
  largest force 123.1 meV/Å
point 2
DAV:  19    -0.448158859946E+03   -0.80090E-06   -0.23841E-06  2600   0.208E-02
   1 F= -.44815886E+03 E0= -.44815886E+03  d E =-.189653E-15
  in kB       5.75390     6.69313    10.65685    -0.29858    -0.06742    -0.20324
  largest force 38.8 meV/Å
point 3
DAV:  12    -0.448159518257E+03   -0.84653E-06   -0.46594E-06  3008   0.376E-02
   1 F= -.44815952E+03 E0= -.44815952E+03  d E =-.720819E-11
  in kB       5.46139     6.36049    10.37228    -0.32883    -0.49468    -0.31458
  largest force 13.0 meV/Å
point 4
DAV:  10    -0.448159728282E+03    0.16149E-05   -0.86527E-06  3312   0.597E-02
   1 F= -.44815973E+03 E0= -.44815973E+03  d E =-.125471E-28
  in kB       4.91629     5.95264     9.86922    -0.30247    -0.44957    -0.29244
  largest force 10.6 meV/Å
point 5
DAV:  14    -0.448159704781E+03    0.46311E-07   -0.81258E-07  2432   0.135E-02
   1 F= -.44815970E+03 E0= -.44815970E+03  d E =-.730206E-24
  in kB       5.01795     6.04600    10.02713    -0.31061    -0.44176    -0.21725
  largest force 6.4 meV/Å
point 6
DAV:  14    -0.448159722348E+03    0.57809E-06   -0.93706E-07  2264   0.162E-02
   1 F= -.44815972E+03 E0= -.44815972E+03  d E =-.737146E-25
  in kB       4.96154     5.96461     9.93683    -0.32506    -0.48895    -0.23554
  largest force 8.7 meV/Å
point 7
DAV:  18    -0.448132369234E+03   -0.10103E-05   -0.10055E-05  3824   0.328E-02
   1 F= -.44813237E+03 E0= -.44813237E+03  d E =-.238403E-24
  in kB       4.15992     4.96273     8.35390    -0.81923    -1.72181    -0.41993
  largest force 116.0 meV/Å
point 8
DAV:  21    -0.448159608570E+03   -0.17490E-05   -0.18421E-06  2600   0.201E-02
   1 F= -.44815961E+03 E0= -.44815961E+03  d E =-.724038E-23
  in kB       4.84878     5.85991     9.76485    -0.32795    -0.54449    -0.24689
  largest force 14.6 meV/Å
point 9
DAV:  14    -0.448159725880E+03   -0.15211E-06   -0.14998E-06  2432   0.155E-02
   1 F= -.44815973E+03 E0= -.44815973E+03  d E =-.153072E-22
  in kB       4.93404     5.99655     9.86574    -0.33107    -0.48114    -0.25401
  largest force 10.9 meV/Å
point 10
DAV:  14    -0.448159668727E+03   -0.28770E-06   -0.10608E-06  2432   0.140E-02
   1 F= -.44815967E+03 E0= -.44815967E+03  d E =-.422762E-23
  in kB       4.95995     6.02147     9.94411    -0.31135    -0.52098    -0.16439
  largest force 6.8 meV/Å
point 11
DAV:  14    -0.448159698278E+03   -0.11660E-06   -0.11292E-06  2240   0.152E-02
   1 F= -.44815970E+03 E0= -.44815970E+03  d E =-.631839E-23
  in kB       4.92411     5.98831     9.87488    -0.31293    -0.49290    -0.18462
  largest force 13.9 meV/Å
point 12
DAV:  14    -0.448159681609E+03   -0.12070E-06   -0.91388E-07  2240   0.141E-02
   1 F= -.44815968E+03 E0= -.44815968E+03  d E =-.749475E-23
  in kB       4.99317     6.02551     9.93316    -0.29972    -0.50603    -0.15405
  largest force 19.9 meV/Å
point 13
DAV:  14    -0.448159642416E+03   -0.98997E-06   -0.14756E-06  2432   0.209E-02
   1 F= -.44815964E+03 E0= -.44815964E+03  d E =-.182451E-22
  in kB       5.05416     6.08268    10.10447    -0.29546    -0.55862    -0.19014
  largest force 8.2 meV/Å
point 14
DAV:  14    -0.448159679316E+03   -0.27458E-06   -0.73345E-07  2264   0.144E-02
   1 F= -.44815968E+03 E0= -.44815968E+03  d E =-.792966E-23
  in kB       4.93261     6.00500     9.91860    -0.30320    -0.51851    -0.17009
  largest force 5.6 meV/Å
point 15
DAV:  14    -0.448159681192E+03    0.35652E-09   -0.85667E-08  2048   0.421E-03
   1 F= -.44815968E+03 E0= -.44815968E+03  d E =-.820676E-23
  in kB       4.91334     5.98384     9.89785    -0.30199    -0.51776    -0.17016
  largest force 4.4 meV/Å
```

The last point's cell, positions and forces are:

```
  volume of cell :      626.02
      direct lattice vectors                 reciprocal lattice vectors
     6.449775500 -0.000991600 -0.004538400     0.155044974 -0.014204731  0.004265851
     0.910233200  9.933537100 -0.005594300    -0.000009376  0.100650046 -0.035315338
     0.045252700  3.427708700  9.769087300     0.000072023  0.000051039  0.102345466

 POSITION                                       TOTAL-FORCE (eV/Angst)
 -----------------------------------------------------------------------------------
      5.70047      6.99729      3.05220        -0.001301     -0.000967     -0.001757
      3.21348      8.19249      8.05255         0.000641     -0.000316     -0.000071
      2.84250      7.07724      4.86276        -0.001754      0.003046      0.000598
      1.62009      6.20524      7.11011         0.000475      0.001007      0.000301
      5.98487      5.36476      1.06552        -0.000411     -0.001238     -0.001848
      6.11294      7.79720      8.45018         0.001502     -0.000004     -0.000388
      4.18878      4.45362      3.39268        -0.000605      0.000191      0.000851
      1.63507      3.84590      0.44264        -0.000016     -0.000034      0.000317
      2.66365      2.20509      2.70423         0.000437      0.000034      0.000450
      2.74380      4.49503      9.48164        -0.001212      0.000223      0.000437
      4.82563      0.74898      1.55287        -0.000451     -0.000449      0.000594
      6.25623      3.04978      2.35506        -0.000610     -0.002118     -0.000047
      6.25265     10.50784      7.14687         0.001907      0.000110      0.000869
      3.32651      5.80633      1.19225        -0.000289     -0.000171      0.001287
      4.13134      3.28725      0.56056         0.000398      0.000035      0.000561
      1.88825     12.57884      8.62504        -0.000408     -0.000529     -0.000471
      3.83414      8.71305      0.87423        -0.001309      0.000449      0.000551
      3.79700      9.69914      5.89468         0.000031      0.001639      0.002345
      6.32409      5.29336      9.21233        -0.000213     -0.000129     -0.001103
      4.15476     10.54746      8.83725         0.000551      0.000133      0.000616
      1.56608      4.97532      3.04376         0.000034      0.000478     -0.000341
      5.50237      7.69060      6.00139         0.002980      0.001416     -0.001156
      5.68156     12.94619      8.61060        -0.000655      0.001733     -0.000322
      4.65706      1.75668      4.53158        -0.000465     -0.002131      0.000222
      3.24140      2.36130      6.68383        -0.000098     -0.001615      0.000313
      4.32879      5.48365      7.27177         0.000042      0.000111     -0.001443
      6.59694      8.21231      0.83649        -0.000868      0.000503     -0.000049
      6.80373      9.33194      3.79792        -0.000670     -0.002349      0.002923
      6.51601      5.16102      5.20856        -0.001459      0.003345     -0.001509
      3.88267      9.60720      3.39875         0.003138      0.000619      0.001681
      1.78213     11.57184      4.68798         0.001330      0.000713     -0.001772
      1.80655     10.33863      1.66025        -0.000716      0.000702      0.000292
      2.93436      3.99517      2.00593        -0.000213     -0.000097     -0.000004
      6.07726      3.51706      0.45395         0.000119      0.000071     -0.000097
      2.88161      0.57915      1.64926        -0.000194     -0.000140     -0.000039
      3.79465     12.55298      8.65103        -0.000117     -0.000083     -0.000059
      6.11062      0.06591      0.12697         0.000033     -0.000068      0.000073
      6.07383      1.25317      3.12833         0.001068     -0.001142     -0.000530
      2.97129      6.28650      8.63211        -0.000034     -0.000644     -0.000303
      4.91003      9.07154      7.47537        -0.000123      0.000275     -0.000089
      4.93532      7.07607      1.20050        -0.000058      0.000300     -0.001480
      3.66813     11.28340      4.68973        -0.000646     -0.000438     -0.000074
      6.16191      6.03993      7.16370        -0.000070     -0.000027     -0.000553
      6.02256      5.00399      3.24605         0.000240      0.000229     -0.000245
      4.51943      7.87882      4.28343         0.001207     -0.004148      0.000786
      5.49933      2.55041      6.50608         0.000486     -0.000426      0.000314
      2.07008      9.49954      9.24437         0.000849      0.000245      0.000208
      2.44732      5.07567      5.46283        -0.000251      0.002271     -0.000916
      1.24275      7.72627      2.75416        -0.001989     -0.000680     -0.001324
      1.86234      8.26932      6.30115        -0.000263      0.000066      0.001403
 -----------------------------------------------------------------------------------
    total drift:                                0.013633      0.005286     -0.009170
```

Strain 4 is ε₄ = 1.5%.

```
point 1
DAV:  14    -0.448169177443E+03    0.34598E-06   -0.70347E-06  3272   0.393E-02
   1 F= -.44816918E+03 E0= -.44816918E+03  d E =-.136913E-27
  in kB      -0.31613     1.91294     0.42720     0.66082    -7.70625     0.74097
  largest force 107.4 meV/Å
point 2
DAV:  18    -0.448181288952E+03    0.71307E-06   -0.23655E-05  4800   0.703E-02
   1 F= -.44818129E+03 E0= -.44818129E+03  d E =-.103933E-31
  in kB       0.19037     2.69554     0.62883    -0.10989    -3.15437    -0.28395
  largest force 38.4 meV/Å
point 3
DAV:  17    -0.448181074218E+03   -0.72079E-06   -0.28510E-06  2456   0.265E-02
   1 F= -.44818107E+03 E0= -.44818107E+03  d E =-.979498E-32
  in kB       0.42997     2.39636     1.65640    -0.11428    -3.59894     0.06477
  largest force 36.1 meV/Å
point 4
DAV:  16    -0.448182151444E+03   -0.39345E-06   -0.24380E-06  2456   0.245E-02
   1 F= -.44818215E+03 E0= -.44818215E+03  d E =-.316632E-25
  in kB       0.39338     2.61153     1.19292    -0.06709    -3.50278    -0.23704
  largest force 10.1 meV/Å
point 5
DAV:  17    -0.448182264684E+03   -0.82488E-07   -0.10204E-05  3312   0.250E-02
   1 F= -.44818226E+03 E0= -.44818226E+03  d E =-.421786E-24
  in kB      -4.67488    -2.52198    -3.74194    -0.06378    -3.40092    -0.18045
  largest force 17.7 meV/Å
point 6
DAV:  14    -0.448182208382E+03    0.44056E-07   -0.99758E-07  2336   0.148E-02
   1 F= -.44818221E+03 E0= -.44818221E+03  d E =-.146958E-22
  in kB       0.12271     2.32863     1.07416    -0.08770    -3.46564    -0.23318
  largest force 7.3 meV/Å
point 7
DAV:  14    -0.448182234845E+03   -0.14644E-06   -0.74705E-07  2336   0.133E-02
   1 F= -.44818223E+03 E0= -.44818223E+03  d E =-.454481E-22
  in kB       0.22338     2.37071     1.13586    -0.07712    -3.47179    -0.22204
  largest force 5.8 meV/Å
point 8
DAV:  14    -0.448182231534E+03   -0.17876E-06   -0.99757E-07  2240   0.148E-02
   1 F= -.44818223E+03 E0= -.44818223E+03  d E =-.106771E-21
  in kB       0.28096     2.39443     1.24222    -0.06155    -3.44394    -0.20350
  largest force 10.1 meV/Å
point 9
DAV:  14    -0.448182252167E+03   -0.19232E-06   -0.59710E-07  2240   0.131E-02
   1 F= -.44818225E+03 E0= -.44818225E+03  d E =-.188032E-24
  in kB       0.24450     2.40324     1.20591    -0.05724    -3.43495    -0.18903
  largest force 5.4 meV/Å
point 10
DAV:  14    -0.448182094461E+03   -0.47356E-06   -0.16989E-06  2496   0.167E-02
   1 F= -.44818209E+03 E0= -.44818209E+03  d E =-.600053E-24
  in kB       0.25260     2.50736     1.17248    -0.05804    -3.35780    -0.11532
  largest force 6.9 meV/Å
point 11
DAV:  14    -0.448182248324E+03   -0.24983E-06   -0.13951E-06  2432   0.157E-02
   1 F= -.44818225E+03 E0= -.44818225E+03  d E =-.374166E-23
  in kB       0.28439     2.46749     1.22281    -0.07174    -3.42667    -0.18135
  largest force 5.2 meV/Å
point 12
DAV:  14    -0.448182252027E+03   -0.32960E-08   -0.17236E-07  2048   0.593E-03
   1 F= -.44818225E+03 E0= -.44818225E+03  d E =-.109252E-22
  in kB       0.20053     2.38136     1.13825    -0.07168    -3.42609    -0.18157
  largest force 3.0 meV/Å
```

The last point's cell, positions and forces are:

```
  volume of cell :      632.30
      direct lattice vectors                 reciprocal lattice vectors
     6.449775500 -0.001026000 -0.004591600     0.155044974 -0.014237205  0.004329972
     0.910233200  9.933494700  0.068850700    -0.000009375  0.100917939 -0.035719068
     0.045252700  3.501716900  9.893472800     0.000072022 -0.000708916  0.101327328

 POSITION                                       TOTAL-FORCE (eV/Angst)
 -----------------------------------------------------------------------------------
      5.69656      6.99853      3.12748         0.000232     -0.000150     -0.000623
      3.19314      8.26551      8.18703         0.000348     -0.000411     -0.000157
      2.82504      7.13350      4.97598        -0.000018     -0.000860     -0.000242
      1.61363      6.26055      7.23743        -0.000199     -0.000471     -0.000328
      5.98386      5.37281      1.11368         0.000007     -0.000728     -0.000662
      6.10052      7.87275      8.59149        -0.000758     -0.000639     -0.000475
      4.19311      4.45791      3.44155        -0.000586      0.001094     -0.000141
      1.63205      3.85818      0.47359        -0.000370     -0.000756     -0.000361
      2.68689      2.20232      2.71768         0.000844      0.000314      0.000484
      2.76526      4.57331      9.62170         0.000287     -0.000296      0.000614
      4.83663      0.74446      1.57924         0.000396      0.000140     -0.000009
      6.24565      3.05103      2.38648        -0.000765      0.000166     -0.000700
      6.24075     10.56364      7.31018        -0.000348      0.000369     -0.000225
      3.31344      5.81980      1.23920         0.000391     -0.000486     -0.000326
      4.12624      3.30650      0.58219         0.000295     -0.000240     -0.000065
      1.90782     12.67113      8.83438         0.000189     -0.000332      0.000173
      3.85028      8.71219      0.94846         0.000013      0.000052      0.000075
      3.76738      9.78511      6.03932        -0.002102      0.000854      0.001123
      6.32585      5.37869      9.36504        -0.000139     -0.000719     -0.000344
      4.14793     10.61907      9.01046         0.000140      0.000184      0.000196
      1.56208      4.96141      3.10485        -0.000230      0.000176     -0.000428
      5.47624      7.75555      6.12501        -0.001625     -0.000444     -0.000859
      5.70614     13.01512      8.80199         0.000096     -0.000972      0.001121
      4.65518      1.77343      4.60547        -0.000041     -0.000391      0.000910
      3.26404      2.45075      6.80783        -0.000169      0.000600      0.000437
      4.33326      5.55520      7.40884        -0.000160     -0.001009     -0.000266
      6.60929      8.21249      0.91777         0.000546     -0.000114     -0.000685
      6.81470      9.33441      3.89953         0.002945     -0.000080      0.000654
      6.53529      5.24561      5.28721        -0.000060      0.001280     -0.000716
      3.90124      9.60425      3.50308         0.000861     -0.000227      0.000567
      0.88288      1.67600      4.70393        -0.000576      0.002180      0.000776
      1.81654     10.33687      1.75951         0.000863      0.000544      0.000211
      2.93684      4.00748      2.04624        -0.000090     -0.000096      0.000151
      6.07305      3.52909      0.48395         0.000073      0.000065      0.000247
      3.80140     10.50525      1.73250        -0.000292      0.000090     -0.000326
      3.81210     12.63237      8.84932        -0.000034      0.000167     -0.000208
      6.12463      0.06956      0.13779        -0.000246      0.000144     -0.000163
      6.06602      1.26026      3.16989        -0.000057     -0.000013     -0.000246
      2.96823      6.36099      8.76743         0.000119      0.000427      0.000442
      4.88660      9.13857      7.61145         0.000374     -0.000398      0.000076
      4.93965      7.07356      1.26861        -0.000118      0.000095      0.000701
      3.66939     11.28900      4.75177         0.000332     -0.000150     -0.000511
      6.15898      6.11532      7.30803         0.000118     -0.000062      0.000309
      6.02869      5.00045      3.31385         0.000059     -0.000261      0.000327
      4.52664      7.85664      4.38012        -0.000355      0.000796      0.000968
      5.46149      2.60841      6.59896         0.000126      0.000288     -0.000154
      2.06975      9.57798      9.39765        -0.000236     -0.000158     -0.000016
      2.41500      5.13436      5.57830         0.000136      0.000017     -0.000852
      1.24393      7.73038      2.84021        -0.001123      0.000763      0.000272
      1.85304      8.33919      6.41941         0.000907     -0.000338     -0.000746
 -----------------------------------------------------------------------------------
    total drift:                                0.016827     -0.032188      0.005534
```

Strain 4 reversed is ε₄ = −1.5%.

```
point 1
DAV:  15    -0.448169889364E+03    0.22068E-06   -0.87524E-06  3600   0.431E-02
   1 F= -.44816989E+03 E0= -.44816989E+03  d E =-.452639E-18
  in kB       1.79873    -0.04419     0.96312    -0.66713     7.51432    -0.57379
  largest force 111.4 meV/Å
point 2
DAV:  19    -0.448182891494E+03    0.10537E-05   -0.27787E-06  2600   0.299E-02
   1 F= -.44818289E+03 E0= -.44818289E+03  d E =-.238613E-30
  in kB       0.69922    -1.51073     0.07165     0.13250     3.01935     0.37484
  largest force 34.4 meV/Å
point 3
DAV:  14    -0.448182498226E+03   -0.89344E-06   -0.79930E-06  3328   0.440E-02
   1 F= -.44818250E+03 E0= -.44818250E+03  d E =-.393206E-24
  in kB       0.91611    -0.85014    -0.10044     0.14800     3.50788     0.13841
  largest force 22.6 meV/Å
point 4
DAV:  12    -0.448183448771E+03   -0.17980E-05   -0.99080E-06  3616   0.444E-02
   1 F= -.44818345E+03 E0= -.44818345E+03  d E =-.366071E-23
  in kB       1.55524    -0.50650     0.82837     0.17772     3.21016     0.38478
  largest force 8.1 meV/Å
point 5
DAV:  14    -0.448183698573E+03   -0.22964E-06   -0.11201E-06  2432   0.155E-02
   1 F= -.44818370E+03 E0= -.44818370E+03  d E =-.146671E-21
  in kB       0.73492    -1.26742     0.06359     0.19207     3.02180     0.40049
  largest force 9.1 meV/Å
point 6
DAV:  14    -0.448183682114E+03   -0.40472E-06   -0.12322E-06  2432   0.182E-02
   1 F= -.44818368E+03 E0= -.44818368E+03  d E =-.278438E-23
  in kB       0.75917    -1.25839     0.08304     0.20694     2.77287     0.44801
  largest force 9.1 meV/Å
point 7
DAV:  14    -0.448183800016E+03   -0.14303E-06   -0.91471E-07  2240   0.146E-02
   1 F= -.44818380E+03 E0= -.44818380E+03  d E =-.995567E-23
  in kB       0.66441    -1.39467     0.04622     0.21256     2.76945     0.49012
  largest force 7.2 meV/Å
point 8
DAV:  14    -0.448183797791E+03   -0.22395E-06   -0.13951E-06  2432   0.141E-02
   1 F= -.44818380E+03 E0= -.44818380E+03  d E =-.976960E-22
  in kB       0.64116    -1.49341     0.08055     0.18468     2.83264     0.42103
  largest force 10.0 meV/Å
point 9
DAV:  14    -0.448183867294E+03   -0.10031E-06   -0.61109E-07  2240   0.128E-02
   1 F= -.44818387E+03 E0= -.44818387E+03  d E =-.395502E-22
  in kB       0.64927    -1.47740     0.06366     0.20383     2.79363     0.47315
  largest force 8.0 meV/Å
point 10
DAV:  15    -0.448179783672E+03   -0.22638E-05   -0.28404E-06  2760   0.242E-02
   1 F= -.44817978E+03 E0= -.44817978E+03  d E =-.410040E-24
  in kB       0.98825    -0.90157     0.02454     0.30936     2.52913     1.04499
  largest force 55.8 meV/Å
point 11
DAV:  14    -0.448183835241E+03   -0.15204E-05   -0.43632E-06  2888   0.392E-02
   1 F= -.44818384E+03 E0= -.44818384E+03  d E =-.117276E-22
  in kB       0.76746    -1.34118     0.14921     0.21764     2.74345     0.56612
  largest force 5.2 meV/Å
point 12
DAV:  14    -0.448183843209E+03   -0.94682E-07   -0.37097E-07  2240   0.843E-03
   1 F= -.44818384E+03 E0= -.44818384E+03  d E =-.125504E-22
  in kB       0.68031    -1.43329     0.06486     0.21781     2.74316     0.56828
  largest force 5.2 meV/Å
```

The last point's cell, positions and forces are:

```
  volume of cell :      632.30
      direct lattice vectors                 reciprocal lattice vectors
     6.449775500 -0.000957200 -0.004576800     0.155044974 -0.014173854  0.004116889
     0.910233200  9.933579500 -0.080152300    -0.000009376  0.100393477 -0.034209233
     0.045252700  3.353700500  9.842057200     0.000072023  0.000810999  0.101328094

 POSITION                                       TOTAL-FORCE (eV/Angst)
 -----------------------------------------------------------------------------------
      5.69523      6.99985      3.04850        -0.000207      0.000954      0.001552
      3.20813      8.11349      8.05841        -0.000163      0.001451      0.000738
      2.84664      7.02010      4.87605         0.000722      0.000619      0.002467
      1.62066      6.12354      7.12307         0.000781     -0.000891     -0.000195
      5.97902      5.37068      1.04165         0.000944     -0.000181      0.000168
      6.09809      7.71598      8.47816         0.000646      0.000957      0.000498
      4.18359      4.47207      3.35433        -0.000249      0.000033      0.000107
      1.63319      3.84637      0.40308         0.000234      0.000230      0.000197
      2.68038      2.20446      2.69942        -0.000209     -0.000265      0.001002
      2.75147      4.42003      9.55144        -0.000732     -0.000242     -0.000633
      4.83088      0.75239      1.56901        -0.000659      0.000015      0.000059
      6.25023      3.04940      2.33348         0.000359      0.000646      0.000356
      6.23403     10.43578      7.12978        -0.000550     -0.002886      0.000102
      3.31885      5.81540      1.14834         0.000378      0.001370     -0.000374
      4.12681      3.29360      0.51801         0.000627      0.000245      0.000103
      1.89126     12.48829      8.65444        -0.000602     -0.001637      0.001129
      3.84455      8.70559      0.81438        -0.000525     -0.000469      0.000196
      3.81809      9.62948      5.85054         0.001481     -0.000510     -0.000443
      6.33134      5.20986      9.27216         0.000411      0.001488     -0.001029
      4.13136     10.46891      8.83171        -0.001950      0.000479     -0.002070
      1.56636      4.96808      3.02337         0.000490      0.000938     -0.001287
      5.50313      7.61068      6.01522         0.001484     -0.001122      0.000456
      5.69107     12.84812      8.63131        -0.000556     -0.000191      0.000198
      4.65223      1.76193      4.57326        -0.000579      0.001884     -0.000858
      3.24959      2.31506      6.76396         0.000610     -0.001303     -0.000710
      4.34154      5.39051      7.31767        -0.000487      0.000113      0.000705
      6.60004      8.21091      0.82082        -0.000047     -0.000243      0.000992
      6.79471      9.35551      3.76659         0.000162     -0.002842      0.001522
      6.52423      5.10149      5.19947         0.000717     -0.000361      0.001107
      3.89038      9.58736      3.34344        -0.000054      0.001972      0.000704
      0.89524      1.63106      4.70041         0.000057      0.002006     -0.000285
      1.81173     10.33515      1.60730        -0.000877     -0.000245     -0.000192
      2.93086      3.99066      1.97203        -0.000159      0.000093      0.000536
      6.07430      3.52115      0.42243        -0.000064     -0.000006      0.000375
      2.88625      0.57533      1.65952        -0.000109      0.000177     -0.000211
      3.79728     12.47487      8.66041        -0.000316      0.000404      0.000128
      6.11625      0.06297      0.14854         0.000110      0.000314     -0.000198
      6.07432      1.27131      3.15075        -0.000417     -0.002149      0.000536
      2.96905      6.20181      8.65612        -0.000214     -0.000135      0.000173
      4.90169      8.99263      7.47656         0.000993     -0.001193     -0.000998
      4.92988      7.07762      1.19767        -0.003025     -0.002485     -0.001305
      3.67844     11.22690      4.63491         0.000585     -0.000041     -0.000460
      6.16573      5.95876      7.19756        -0.000803      0.000868     -0.001167
      6.02491      5.00087      3.23527         0.000450      0.000327     -0.000133
      4.50643      7.85763      4.29838         0.000613      0.002545     -0.004472
      5.48437      2.48857      6.59268         0.000041      0.002229     -0.000522
      2.07619      9.42881      9.26310        -0.000267      0.000342      0.001363
      2.43879      5.01210      5.44033         0.000435     -0.000359     -0.000758
      1.22861      7.74187      2.74196         0.000938     -0.000157      0.001707
      1.85674      8.18941      6.31577        -0.000447     -0.002785     -0.000877
 -----------------------------------------------------------------------------------
    total drift:                               -0.001756     -0.003464      0.003355
```

Strain 5 is ε₅ = 1.5%.

```
point 1
DAV:  14    -0.448169983384E+03   -0.36968E-06   -0.20524E-06  3008   0.194E-02
   1 F= -.44816998E+03 E0= -.44816998E+03  d E =-.365053E-11
  in kB      -0.07614    -0.10407    -0.99447    -0.81699     0.58481    -7.51679
  largest force 114.7 meV/Å
point 2
DAV:  16    -0.448179198496E+03    0.37764E-06   -0.11536E-05  3608   0.471E-02
   1 F= -.44817920E+03 E0= -.44817920E+03  d E =-.668804E-12
  in kB       0.97656     0.15977     1.19510    -0.66727    -0.43019    -3.97889
  largest force 37.0 meV/Å
point 3
DAV:  16    -0.448179759671E+03   -0.10281E-05   -0.20983E-06  2624   0.236E-02
   1 F= -.44817976E+03 E0= -.44817976E+03  d E =-.168349E-24
  in kB       1.23232     0.38040     1.60029    -0.61541    -0.30758    -3.98862
  largest force 32.3 meV/Å
point 4
DAV:  11    -0.448180515027E+03    0.75567E-06   -0.22898E-05  5424   0.593E-02
   1 F= -.44818052E+03 E0= -.44818052E+03  d E =-.632282E-24
  in kB       1.44136     0.57939     1.93353    -0.59338    -0.32965    -4.14879
  largest force 15.3 meV/Å
point 5
DAV:  22    -0.448166840373E+03   -0.15328E-05   -0.11471E-06  2456   0.142E-02
   1 F= -.44816684E+03 E0= -.44816684E+03  d E =-.417442E-29
  in kB       0.43245    -0.66651     0.98826    -0.38892    -0.90264    -3.77621
  largest force 100.8 meV/Å
point 6
DAV:  20    -0.448180110876E+03    0.31708E-06   -0.35243E-06  2464   0.203E-02
   1 F= -.44818011E+03 E0= -.44818011E+03  d E =-.380724E-22
  in kB       0.63661    -0.34663     1.11100    -0.50606    -0.54885    -3.89762
  largest force 16.9 meV/Å
point 7
DAV:  14    -0.448180591295E+03   -0.15990E-06   -0.18127E-06  2624   0.190E-02
   1 F= -.44818059E+03 E0= -.44818059E+03  d E =-.376789E-24
  in kB       1.06572     0.16553     1.55240    -0.55780    -0.37674    -4.03925
  largest force 5.2 meV/Å
point 8
DAV:  14    -0.448180610049E+03   -0.87319E-07   -0.90480E-07  2240   0.132E-02
   1 F= -.44818061E+03 E0= -.44818061E+03  d E =-.421925E-24
  in kB       0.91875     0.01151     1.47543    -0.55176    -0.36912    -3.98045
  largest force 14.7 meV/Å
point 9
DAV:  14    -0.448180603527E+03   -0.90578E-07   -0.11595E-06  2240   0.165E-02
   1 F= -.44818060E+03 E0= -.44818060E+03  d E =-.508797E-24
  in kB       0.95282     0.02159     1.52248    -0.55605    -0.35537    -3.96632
  largest force 23.7 meV/Å
point 10
DAV:  15    -0.448180422573E+03    0.88727E-06   -0.48522E-06  2528   0.220E-02
   1 F= -.44818042E+03 E0= -.44818042E+03  d E =-.591350E-24
  in kB       1.00408     0.17482     1.35529    -0.58717    -0.37409    -4.14148
  largest force 16.7 meV/Å
point 11
DAV:  14    -0.448180595911E+03   -0.13273E-05   -0.11975E-06  2360   0.194E-02
   1 F= -.44818060E+03 E0= -.44818060E+03  d E =-.626523E-24
  in kB       1.30133     0.38579     1.79812    -0.55318    -0.38400    -4.01585
  largest force 3.4 meV/Å
point 12
DAV:  14    -0.448180603228E+03   -0.57116E-08   -0.16764E-07  2048   0.566E-03
   1 F= -.44818060E+03 E0= -.44818060E+03  d E =-.624479E-24
  in kB       0.94177     0.02313     1.43859    -0.55131    -0.38147    -4.01715
  largest force 3.4 meV/Å
point 13
DAV:  14    -0.448180603916E+03   -0.97352E-08   -0.28436E-08  2048   0.235E-03
   1 F= -.44818060E+03 E0= -.44818060E+03  d E =-.628617E-24
  in kB       0.94929     0.03037     1.44620    -0.55109    -0.38117    -4.01731
  largest force 2.2 meV/Å
```

The last point's cell, positions and forces are:

```
  volume of cell :      632.30
      direct lattice vectors                 reciprocal lattice vectors
     6.449741100 -0.000991600  0.043789100     0.155022020 -0.014204730  0.003060528
     0.910190800  9.933537100  0.001175900     0.000252855  0.100650046 -0.034964080
     0.119260900  3.427708700  9.868104400    -0.000687931  0.000051039  0.101327170

 POSITION                                       TOTAL-FORCE (eV/Angst)
 -----------------------------------------------------------------------------------
      5.71575      6.99113      3.13873        -0.000451     -0.000433     -0.000424
      3.26459      8.18833      8.13650         0.000221      0.000199     -0.000327
      2.90234      7.06874      4.95495         0.000420      0.001048     -0.001041
      1.67179      6.19243      7.19320         0.000130     -0.000193      0.000102
      5.98383      5.37025      1.12466         0.000523     -0.000536      0.000392
      6.16272      7.79744      8.58072        -0.000227     -0.000685     -0.000499
      4.19704      4.47096      3.41114        -0.001073     -0.000195     -0.001674
      1.63415      3.84456      0.44742        -0.000226     -0.001199     -0.000573
      2.69309      2.20474      2.72907        -0.000573      0.000234     -0.000437
      2.83446      4.49476      9.61082         0.001282     -0.000289      0.000781
      4.84254      0.75231      1.61019        -0.000107     -0.000540      0.000580
      6.26062      3.04920      2.40719        -0.001108     -0.000363     -0.000005
      6.30441     10.49995      7.25253         0.000301      0.000740      0.000250
      3.31695      5.82152      1.20815        -0.000161     -0.001063     -0.001087
      4.12737      3.29927      0.57323        -0.000059     -0.000896      0.000057
      1.98086     12.57330      8.76974         0.001630      0.001216      0.000000
      3.86373      8.70197      0.91517         0.000191     -0.000309      0.001125
      3.87424      9.70764      5.95899         0.000785      0.000923     -0.000569
      6.40162      5.29236      9.36423         0.000149     -0.000504      0.000190
      4.19606     10.54374      8.93718         0.000024      0.000539     -0.000601
      1.57587      4.96969      3.07195        -0.001069     -0.001181     -0.000531
      5.55722      7.68277      6.11426        -0.000385      0.000714      0.000932
      5.78014     12.91749      8.76651         0.001521     -0.000026     -0.000411
      4.67840      1.79501      4.61602        -0.000667     -0.001713      0.000104
      3.32288      2.39581      6.82112         0.001404      0.000236      0.001742
      4.39290      5.46099      7.39838         0.000299     -0.001095     -0.000368
      6.61597      8.21038      0.93689        -0.000985      0.000491      0.000655
      6.77606      9.34494      3.88695         0.000171     -0.000177      0.000717
      6.56381      5.17422      5.29975        -0.000339      0.001024      0.000539
      3.90389      9.59970      3.44540         0.000004      0.001165     -0.000771
      1.82253     11.55807      4.70940        -0.001639      0.000258     -0.000635
      1.82092     10.33057      1.69825        -0.000365      0.000191     -0.000861
      2.93908      4.00040      2.02227        -0.000014      0.000495      0.000021
      6.07351      3.52477      0.49832         0.000012      0.000261      0.000288
      3.80850     10.50804      1.68152        -0.000137      0.000241     -0.000294
      3.88312     12.55342      8.79098        -0.000743      0.000014     -0.000429
      6.12366      0.06381      0.18902        -0.000489     -0.000059     -0.000024
      6.08738      1.26259      3.20276         0.000308      0.000368     -0.000176
      3.02362      6.28235      8.73097         0.000030      0.000484      0.000306
      4.96299      9.06841      7.57580         0.000329     -0.000308     -0.000111
      4.93783      7.06770      1.29531        -0.000078     -0.000048      0.001184
      3.70389     11.26074      4.71269         0.000368     -0.000070     -0.000269
      6.21426      6.04014      7.30068         0.000271     -0.000041      0.000031
      6.04135      4.99575      3.33503         0.000634      0.000347      0.000011
      4.56947      7.89322      4.39119         0.001059      0.000787      0.001049
      5.53074      2.54998      6.62620         0.000860     -0.000384      0.000281
      2.14748      9.51310      9.34232        -0.000181     -0.000002      0.000859
      2.47672      5.07138      5.52181        -0.000756     -0.000641      0.000259
      1.24382      7.74315      2.80450        -0.000185      0.000682     -0.000113
      1.91785      8.25780      6.38429        -0.000910      0.000296     -0.000223
 -----------------------------------------------------------------------------------
    total drift:                               -0.003948     -0.001071      0.006257
```

Strain 5 reversed is ε₅ = −1.5%.

```
point 1
DAV:  14    -0.448169129626E+03   -0.12590E-05   -0.10506E-05  3872   0.937E-02
   1 F= -.44816913E+03 E0= -.44816913E+03  d E =-.298739E-25
  in kB       0.49845     0.41397     1.18781     0.86369    -0.73231     7.79430
  largest force 113.8 meV/Å
point 2
DAV:  15    -0.448177805395E+03   -0.14880E-05   -0.36885E-06  3040   0.253E-02
   1 F= -.44817781E+03 E0= -.44817781E+03  d E =-.143418E-31
  in kB       1.90989     2.59706     1.66830     0.73426     0.25083     4.17676
  largest force 61.9 meV/Å
point 3
DAV:  12    -0.448179057513E+03   -0.17164E-05   -0.40275E-06  3144   0.299E-02
   1 F= -.44817906E+03 E0= -.44817906E+03  d E =-.197957E-24
  in kB       0.51673     1.26244     0.28036     0.68747     0.35870     3.94120
  largest force 29.7 meV/Å
point 4
DAV:  12    -0.448179050694E+03   -0.23262E-05   -0.25839E-06  2792   0.284E-02
   1 F= -.44817905E+03 E0= -.44817905E+03  d E =-.194413E-15
  in kB       0.05761     0.75447    -0.09615     0.74963     0.20600     4.48325
  largest force 26.2 meV/Å
point 5
DAV:  14    -0.448179515571E+03    0.18648E-06   -0.15193E-06  2600   0.171E-02
   1 F= -.44817952E+03 E0= -.44817952E+03  d E =-.310166E-29
  in kB       0.07028     0.70064     0.02845     0.75587     0.18531     4.58103
  largest force 17.9 meV/Å
point 6
DAV:  14    -0.448179588798E+03   -0.76965E-07   -0.93941E-07  2432   0.120E-02
   1 F= -.44817959E+03 E0= -.44817959E+03  d E =-.471629E-24
  in kB      -0.05272     0.58586    -0.12689     0.73731     0.22585     4.31231
  largest force 4.0 meV/Å
point 7
DAV:  14    -0.448179495031E+03   -0.11049E-05   -0.85872E-07  2312   0.262E-02
   1 F= -.44817950E+03 E0= -.44817950E+03  d E =-.320315E-24
  in kB      -0.30837     0.32243    -0.38592     0.74824     0.21357     4.20443
  largest force 14.8 meV/Å
point 8
DAV:  14    -0.448179590580E+03    0.45195E-06   -0.69972E-07  2288   0.149E-02
   1 F= -.44817959E+03 E0= -.44817959E+03  d E =-.431613E-22
  in kB      -0.00736     0.63195    -0.09479     0.74144     0.22350     4.29897
  largest force 10.1 meV/Å
point 9
DAV:  14    -0.448179559799E+03    0.16534E-06   -0.10591E-06  2432   0.191E-02
   1 F= -.44817956E+03 E0= -.44817956E+03  d E =-.150210E-21
  in kB      -0.02657     0.63501    -0.13199     0.71375     0.18224     4.46855
  largest force 9.5 meV/Å
point 10
DAV:  17    -0.448174568334E+03    0.14029E-05   -0.59699E-06  3008   0.324E-02
   1 F= -.44817457E+03 E0= -.44817457E+03  d E =-.326838E-22
  in kB       0.28583     0.94244     0.06011     0.53386    -0.07998     5.48873
  largest force 67.6 meV/Å
point 11
DAV:  16    -0.448179417622E+03   -0.10435E-05   -0.10640E-05  3792   0.385E-02
   1 F= -.44817942E+03 E0= -.44817942E+03  d E =-.357037E-20
  in kB       0.46075     1.12853     0.32159     0.69807     0.14907     4.57970
  largest force 12.6 meV/Å
point 12
DAV:  14    -0.448179553206E+03   -0.10389E-06   -0.92855E-07  2432   0.171E-02
   1 F= -.44817955E+03 E0= -.44817955E+03  d E =-.106440E-19
  in kB       0.04691     0.70752    -0.06339     0.71267     0.18248     4.48348
  largest force 9.2 meV/Å
point 13
DAV:  14    -0.448179545939E+03   -0.65702E-07   -0.85733E-07  2240   0.145E-02
   1 F= -.44817955E+03 E0= -.44817955E+03  d E =-.145700E-19
  in kB       0.03037     0.66861    -0.09659     0.72259     0.16122     4.50258
  largest force 16.4 meV/Å
point 14
DAV:  14    -0.448179557520E+03    0.31214E-08   -0.10012E-06  2240   0.134E-02
   1 F= -.44817956E+03 E0= -.44817956E+03  d E =-.181085E-19
  in kB       0.07692     0.74254    -0.09212     0.71944     0.19330     4.44864
  largest force 6.5 meV/Å
point 15
DAV:  14    -0.448179452744E+03   -0.16276E-06   -0.94837E-07  2312   0.149E-02
   1 F= -.44817945E+03 E0= -.44817945E+03  d E =-.212165E-19
  in kB       0.06708     0.76929    -0.14946     0.70767     0.19197     4.38960
  largest force 10.5 meV/Å
point 16
DAV:  14    -0.448179563787E+03   -0.21759E-06   -0.11588E-06  2288   0.151E-02
   1 F= -.44817956E+03 E0= -.44817956E+03  d E =-.347587E-19
  in kB       0.05892     0.72639    -0.08757     0.71205     0.18614     4.42120
  largest force 6.4 meV/Å
point 17
DAV:  14    -0.448179536671E+03   -0.12250E-06   -0.80328E-07  2240   0.147E-02
   1 F= -.44817954E+03 E0= -.44817954E+03  d E =-.303612E-19
  in kB       0.00915     0.69879    -0.12903     0.72705     0.20042     4.41272
  largest force 10.7 meV/Å
point 18
DAV:  14    -0.448179547617E+03    0.31869E-07   -0.75357E-07  2240   0.134E-02
   1 F= -.44817955E+03 E0= -.44817955E+03  d E =-.408845E-19
  in kB       0.02981     0.68261    -0.10261     0.72060     0.20007     4.41381
  largest force 12.8 meV/Å
point 19
DAV:  14    -0.448179582570E+03   -0.39586E-06   -0.16017E-06  2432   0.195E-02
   1 F= -.44817958E+03 E0= -.44817958E+03  d E =-.169738E-18
  in kB       0.06665     0.70805    -0.00590     0.73835     0.22748     4.31217
  largest force 9.4 meV/Å
point 20
DAV:  14    -0.448179587161E+03   -0.39676E-07   -0.20201E-07  2240   0.601E-03
   1 F= -.44817959E+03 E0= -.44817959E+03  d E =-.225517E-18
  in kB      -0.00987     0.62871    -0.08442     0.73793     0.22676     4.31208
  largest force 3.9 meV/Å
```

The last point's cell, positions and forces are:

```
  volume of cell :      632.30
      direct lattice vectors                 reciprocal lattice vectors
     6.449809900 -0.000991600 -0.052957500     0.155085371 -0.014204731  0.005386333
     0.910275600  9.933537100 -0.012477500    -0.000271607  0.100650047 -0.034964221
    -0.028755500  3.427708700  9.867425600     0.000831984  0.000051038  0.101328251

 POSITION                                       TOTAL-FORCE (eV/Angst)
 -----------------------------------------------------------------------------------
      5.68009      7.00142      3.04035         0.000339     -0.000749      0.000814
      3.13722      8.19435      8.10762         0.000685     -0.000621      0.000332
      2.76659      7.08880      4.89405         0.001737     -0.000489     -0.001049
      1.56151      6.19543      7.16798        -0.000055     -0.000204     -0.000214
      5.98086      5.36932      1.03246         0.000239     -0.000215     -0.000263
      6.03120      7.79534      8.48940         0.000538     -0.000117      0.000390
      4.17823      4.45595      3.38623        -0.000117     -0.000078     -0.000660
      1.63131      3.85453      0.42935        -0.000284      0.000569     -0.000294
      2.67871      2.19671      2.69005        -0.000082      0.000550      0.000381
      2.68169      4.49748      9.56216        -0.000404      0.000107     -0.000255
      4.82613      0.74007      1.54091         0.000251      0.000783     -0.000276
      6.23472      3.04822      2.31369         0.000823      0.000342     -0.000426
      6.17057     10.50522      7.18721         0.000138      0.000115      0.000368
      3.31929      5.80865      1.17664        -0.001279      0.001058      0.000699
      4.12566      3.29687      0.52769         0.000007      0.000035     -0.000107
      1.81732     12.58082      8.72144         0.000123      0.000001      0.000426
      3.83360      8.71078      0.84828         0.000562      0.000393     -0.000249
      3.70082      9.71604      5.93210         0.000907     -0.000236     -0.000953
      6.25543      5.29547      9.27185         0.000201     -0.000408      0.000213
      4.07742     10.54700      8.89898        -0.000002      0.000270     -0.000032
      1.55231      4.95846      3.05468         0.000093      0.000591     -0.000360
      5.41754      7.69277      6.02447         0.000645     -0.000212     -0.000160
      5.61667     12.94673      8.66818        -0.000171     -0.001285      0.000027
      4.62967      1.73229      4.56434         0.000277      0.001393     -0.000831
      3.19210      2.37847      6.75075        -0.000273     -0.000672      0.000637
      4.28122      5.49130      7.32766        -0.000103      0.000192     -0.000133
      6.59176      8.21081      0.80275        -0.000646      0.000319     -0.001254
      6.85121      9.33847      3.78267        -0.002870      0.000890     -0.000564
      6.49600      5.17892      5.18881         0.000163     -0.001348      0.000416
      3.88989      9.58642      3.40088        -0.001044      0.000075     -0.000476
      0.86591      1.69353      4.69189         0.000475     -0.003824     -0.000400
      1.80952     10.34003      1.66844        -0.000500      0.000452     -0.000431
      2.92820      3.99423      1.99619        -0.000002      0.000238     -0.000506
      6.07362      3.52321      0.40800        -0.000201     -0.000070     -0.000229
      3.79058     10.50176      1.62865         0.000046      0.000083     -0.000179
      3.72565     12.55465      8.71952        -0.000381      0.000303      0.000471
      6.11790      0.06680      0.09810        -0.000199      0.000454      0.000020
      6.05244      1.26324      3.11848         0.001278     -0.001393     -0.000059
      2.91098      6.28369      8.69269        -0.001102      0.001086     -0.000190
      4.82340      9.07331      7.50944         0.002192      0.001779     -0.001308
      4.93351      7.07674      1.17555         0.000393     -0.001904      0.002321
      3.64152     11.25555      4.66523         0.000694     -0.000904      0.000768
      6.10785      6.04911      7.20379        -0.001357      0.001286     -0.000138
      6.01096      4.99733      3.21877        -0.001880      0.000020      0.000395
      4.46443      7.81882      4.28222        -0.000287     -0.000509      0.002728
      5.41088      2.55427      6.56590         0.000871      0.000536     -0.001027
      1.99788      9.49535      9.31831        -0.000485     -0.000319      0.000118
      2.37541      5.07776      5.50115        -0.000165      0.000098     -0.000070
      1.23467      7.71780      2.77626         0.000572     -0.000384     -0.000746
      1.79278      8.27715      6.35027        -0.000359      0.001925      0.002315
 -----------------------------------------------------------------------------------
    total drift:                               -0.012984     -0.000746     -0.027282
```

Strain 6 is ε₆ = 1.5%.

```
point 1
DAV:  16    -0.448174004501E+03    0.19036E-05   -0.29973E-06  2872   0.269E-02
   1 F= -.44817400E+03 E0= -.44817400E+03  d E =-.734318E-11
  in kB      -0.24828     0.92012     1.14011    -6.24002     0.60105    -0.75787
  largest force 133.5 meV/Å
point 2
DAV:  19    -0.448181774791E+03    0.12052E-05   -0.26107E-06  2504   0.278E-02
   1 F= -.44818177E+03 E0= -.44818177E+03  d E =-.355135E-12
  in kB       1.77140     1.27306     2.08236    -3.34584    -0.09211    -0.64483
  largest force 21.4 meV/Å
point 3
DAV:  16    -0.448181805242E+03   -0.81435E-06   -0.27420E-06  2504   0.256E-02
   1 F= -.44818181E+03 E0= -.44818181E+03  d E =-.503134E-23
  in kB       0.76906     0.09407     1.12100    -3.51712    -0.26684    -0.60898
  largest force 24.7 meV/Å
point 4
DAV:   9    -0.448182286147E+03    0.14035E-05   -0.23715E-05  4896   0.640E-02
   1 F= -.44818229E+03 E0= -.44818229E+03  d E =-.123283E-23
  in kB      -0.07157    -0.61179     0.48955    -3.65641    -0.11469    -0.64940
  largest force 15.8 meV/Å
point 5
DAV:  14    -0.448182094790E+03    0.66230E-06   -0.20700E-06  2432   0.185E-02
   1 F= -.44818209E+03 E0= -.44818209E+03  d E =-.149840E-23
  in kB       0.64484     0.02296     1.21675    -3.66331    -0.13879    -0.61828
  largest force 7.0 meV/Å
point 6
DAV:  14    -0.448182287276E+03   -0.21424E-06   -0.93543E-07  2312   0.163E-02
   1 F= -.44818229E+03 E0= -.44818229E+03  d E =-.778861E-23
  in kB       0.72442     0.11040     1.23923    -3.59230    -0.14089    -0.63642
  largest force 6.2 meV/Å
point 7
DAV:  14    -0.448182322422E+03    0.15858E-05   -0.14019E-06  2288   0.337E-02
   1 F= -.44818232E+03 E0= -.44818232E+03  d E =-.520809E-23
  in kB       1.23279     0.58906     1.76065    -3.54434    -0.14094    -0.63002
  largest force 10.6 meV/Å
point 8
DAV:  14    -0.448182238761E+03   -0.59248E-07   -0.63409E-07  2336   0.128E-02
   1 F= -.44818224E+03 E0= -.44818224E+03  d E =-.374863E-23
  in kB       0.76497     0.10603     1.27109    -3.45852    -0.17642    -0.59829
  largest force 7.5 meV/Å
point 9
DAV:  14    -0.448182230340E+03   -0.27139E-08   -0.98398E-07  2432   0.154E-02
   1 F= -.44818223E+03 E0= -.44818223E+03  d E =-.411700E-22
  in kB       0.75860     0.17272     1.23800    -3.33152    -0.27565    -0.57565
  largest force 26.9 meV/Å
point 10
DAV:  14    -0.448182361781E+03   -0.37035E-07   -0.75061E-07  2432   0.137E-02
   1 F= -.44818236E+03 E0= -.44818236E+03  d E =-.789297E-23
  in kB       0.71175     0.04260     1.30003    -3.44729    -0.21104    -0.53112
  largest force 4.6 meV/Å
point 11
DAV:  14    -0.448182362424E+03   -0.87166E-08   -0.61153E-08  2240   0.337E-03
   1 F= -.44818236E+03 E0= -.44818236E+03  d E =-.116060E-22
  in kB       0.71228     0.04331     1.30014    -3.44634    -0.21139    -0.53042
  largest force 4.6 meV/Å
```

The last point's cell, positions and forces are:

```
  volume of cell :      632.30
      direct lattice vectors                 reciprocal lattice vectors
     6.449768100  0.047381700 -0.004584200     0.155160236 -0.015368432  0.004223193
     0.984734700  9.940363800 -0.005650800    -0.000764293  0.100655779 -0.034962184
     0.070960500  3.428048100  9.867765000     0.000071644  0.000050501  0.101322011

 POSITION                                       TOTAL-FORCE (eV/Angst)
 -----------------------------------------------------------------------------------
      5.75497      7.03389      3.08941        -0.000152     -0.000104      0.002033
      3.26058      8.21644      8.11767         0.001184      0.001235      0.001466
      2.89198      7.09993      4.92551        -0.002735      0.001883      0.001325
      1.67486      6.20858      7.17727         0.001552     -0.000565      0.002342
      6.02517      5.41146      1.07183         0.001826      0.001133      0.000984
      6.15647      7.83826      8.52957         0.000873      0.001324     -0.000686
      4.23197      4.49853      3.39117         0.001141      0.001446      0.002385
      1.67215      3.85837      0.43402         0.001613     -0.000198      0.000441
      2.70004      2.23072      2.70930         0.000345     -0.002912      0.000010
      2.78710      4.52334      9.58713         0.001036     -0.000860     -0.000341
      4.82914      0.78992      1.57692        -0.000198     -0.000730     -0.000680
      6.28006      3.09336      2.35609        -0.000459     -0.000041      0.000616
      6.30022     10.54269      7.22280        -0.001646      0.003242     -0.002679
      3.36165      5.84237      1.19006         0.001623     -0.000699     -0.000007
      4.16707      3.32953      0.54417         0.000518     -0.000383      0.001071
      1.99341     12.58613      8.75878        -0.000829     -0.000953     -0.000623
      3.91697      8.74162      0.88553         0.000267     -0.002145      0.000094
      3.84280      9.75041      5.95121        -0.000278     -0.001780      0.000386
      6.37338      5.33383      9.31236        -0.000396      0.001457     -0.000159
      4.20844     10.57218      8.92437         0.000430      0.000784     -0.000860
      1.60586      4.97819      3.05810         0.003557     -0.001066      0.001264
      5.54696      7.72670      6.06352        -0.001285      0.001406      0.000549
      5.79144     12.96849      8.72324        -0.001534      0.000303     -0.001657
      4.65412      1.80474      4.59293        -0.002038     -0.003483     -0.000993
      3.26658      2.42065      6.79738        -0.002910     -0.000165     -0.000064
      4.39544      5.50670      7.35892        -0.001620     -0.000420     -0.001241
      6.66089      8.26178      0.87925        -0.000877      0.000618     -0.000861
      6.87135      9.39400      3.83104         0.003726     -0.000476      0.002595
      6.58139      5.20852      5.25102        -0.000351      0.001567      0.000595
      3.96938      9.62659      3.42463        -0.000656     -0.001687     -0.000064
      0.89007      1.66215      4.69454        -0.002320      0.002368     -0.000450
      1.88686     10.35423      1.68394        -0.000839     -0.001280     -0.001079
      2.97800      4.02108      2.00323        -0.001969      0.000385      0.000224
      6.11500      3.56742      0.44690        -0.001351     -0.000376      0.000540
      3.86874     10.53919      1.65710         0.000303      0.000039      0.000010
      3.89671     12.58462      8.76233         0.000143      0.000854     -0.000200
      6.11097      0.11030      0.14936         0.001808      0.000189     -0.000999
      6.06824      1.31021      3.15914        -0.000004      0.000554      0.000879
      3.02674      6.30784      8.71193         0.000166      0.000255     -0.000587
      4.95097      9.10817      7.53860        -0.001152     -0.003370     -0.000000
      4.98985      7.10655      1.23428        -0.000198      0.000300     -0.000271
      3.75208     11.28867      4.68747        -0.001454      0.002132     -0.001927
      6.21912      6.08542      7.24872        -0.000295      0.001052     -0.001550
      6.07185      5.03439      3.28121         0.003026      0.000773      0.000465
      4.56761      7.88482      4.33547         0.000463     -0.000032      0.000513
      5.47865      2.58533      6.59921        -0.000773      0.003295     -0.001873
      2.14151      9.53132      9.33051         0.001192     -0.001727      0.000315
      2.48841      5.09379      5.51056         0.001130     -0.000624      0.001632
      1.29369      7.72993      2.79360        -0.001156     -0.001779     -0.001853
      1.90765      8.28445      6.36952         0.001555     -0.000738     -0.001029
 -----------------------------------------------------------------------------------
    total drift:                               -0.011234      0.010292     -0.029983
```

Strain 6 reversed is ε₆ = −1.5%.

```
point 1
DAV:  30    -0.448173437211E+03    0.11487E-05   -0.73727E-06  3432   0.339E-02
   1 F= -.44817344E+03 E0= -.44817344E+03  d E =-.199201E-21
  in kB       1.13156     0.07723    -0.66553     6.33805    -0.71866     0.90953
  largest force 134.6 meV/Å
point 2
DAV:  18    -0.448181126815E+03   -0.12079E-05   -0.19546E-06  2576   0.225E-02
   1 F= -.44818113E+03 E0= -.44818113E+03  d E =-.102135E-11
  in kB       0.57421     1.06051    -0.05297     3.49261     0.10354     0.71213
  largest force 24.3 meV/Å
point 3
DAV:  12    -0.448181387312E+03    0.86804E-06   -0.25201E-06  2624   0.292E-02
   1 F= -.44818139E+03 E0= -.44818139E+03  d E =-.135693E-29
  in kB       0.13777     0.82197    -0.37164     3.42973     0.06871     0.84786
  largest force 9.2 meV/Å
point 4
DAV:  11    -0.448181350209E+03   -0.89685E-06   -0.10696E-05  3560   0.395E-02
   1 F= -.44818135E+03 E0= -.44818135E+03  d E =-.545802E-28
  in kB       0.37744     1.08393    -0.17336     3.51442    -0.07036     0.93749
  largest force 7.7 meV/Å
point 5
DAV:  14    -0.448181442144E+03    0.51445E-06   -0.11957E-06  2432   0.154E-02
   1 F= -.44818144E+03 E0= -.44818144E+03  d E =-.103941E-25
  in kB       0.29299     0.96603    -0.32441     3.58952    -0.08081     0.86572
  largest force 8.8 meV/Å
point 6
DAV:  14    -0.448181455385E+03   -0.17152E-06   -0.72686E-07  2264   0.125E-02
   1 F= -.44818146E+03 E0= -.44818146E+03  d E =-.127226E-23
  in kB       0.27489     0.95533    -0.34784     3.52423    -0.00972     0.80885
  largest force 5.3 meV/Å
point 7
DAV:  14    -0.448181468153E+03   -0.92419E-07   -0.83528E-07  2240   0.144E-02
   1 F= -.44818147E+03 E0= -.44818147E+03  d E =-.138658E-24
  in kB       0.24386     0.93371    -0.33682     3.49068    -0.01579     0.84427
  largest force 7.2 meV/Å
point 8
DAV:  20    -0.448156060231E+03   -0.18291E-06   -0.14275E-06  2576   0.186E-02
   1 F= -.44815606E+03 E0= -.44815606E+03  d E =-.487857E-25
  in kB      -0.68567     0.29282    -0.56017     2.49469    -0.21927     1.99771
  largest force 121.1 meV/Å
point 9
DAV:  19    -0.448181283774E+03   -0.14226E-05   -0.10880E-05  3688   0.314E-02
   1 F= -.44818128E+03 E0= -.44818128E+03  d E =-.935520E-23
  in kB       0.28794     0.95170    -0.27893     3.49668    -0.13344     1.00880
  largest force 24.9 meV/Å
point 10
DAV:  14    -0.448181451726E+03   -0.36172E-06   -0.19020E-06  2432   0.202E-02
   1 F= -.44818145E+03 E0= -.44818145E+03  d E =-.287846E-22
  in kB       0.33011     1.03387    -0.26170     3.51436    -0.05422     0.88982
  largest force 5.1 meV/Å
point 11
DAV:  14    -0.448181400403E+03   -0.13894E-06   -0.85066E-07  2240   0.131E-02
   1 F= -.44818140E+03 E0= -.44818140E+03  d E =-.322298E-22
  in kB       0.22686     0.92949    -0.38102     3.54127    -0.12448     0.94778
  largest force 5.0 meV/Å
point 12
DAV:  14    -0.448181401373E+03   -0.13992E-07   -0.70864E-08  2240   0.353E-03
   1 F= -.44818140E+03 E0= -.44818140E+03  d E =-.380307E-22
  in kB       0.22882     0.93330    -0.37843     3.54104    -0.12410     0.94774
  largest force 4.6 meV/Å
```

The last point's cell, positions and forces are:

```
  volume of cell :      632.30
      direct lattice vectors                 reciprocal lattice vectors
     6.449782900 -0.049364900 -0.004584200     0.154947155 -0.013042627  0.004223193
     0.835731700  9.926710400 -0.005650800     0.000745542  0.100655637 -0.034962184
     0.019544900  3.427369300  9.867765000     0.000072410  0.000051582  0.101322011

 POSITION                                       TOTAL-FORCE (eV/Angst)
 -----------------------------------------------------------------------------------
      5.63493      6.95893      3.07645        -0.000775     -0.000376     -0.000115
      3.14115      8.16495      8.12562        -0.000166      0.000262      0.000945
      2.79128      7.05049      4.92979        -0.000273      0.000267     -0.001232
      1.55961      6.17612      7.18026        -0.000888     -0.000714      0.000253
      5.93675      5.32619      1.07796         0.001548     -0.000411      0.000129
      6.03803      7.74974      8.53718        -0.000242      0.000570     -0.000847
      4.13984      4.42883      3.40589         0.001413     -0.000847      0.000584
      1.59066      3.84323      0.44076         0.000240     -0.000796     -0.000818
      2.66852      2.17450      2.71406         0.000372     -0.001356     -0.000387
      2.72835      4.47001      9.58755         0.000852      0.000526      0.000246
      4.83900      0.70705      1.57166         0.000427     -0.001791      0.001486
      6.21405      3.00548      2.36348        -0.000249     -0.000647     -0.000108
      6.18209     10.45767      7.22126        -0.001817     -0.000140     -0.000581
      3.26655      5.78924      1.19750         0.001452     -0.000909      0.000160
      4.08228      3.26803      0.55606         0.000012     -0.001631     -0.000050
      1.80840     12.56598      8.73559        -0.000926      0.000558     -0.001757
      3.77948      8.67668      0.88128        -0.000800     -0.001032      0.000063
      3.73706      9.67536      5.94647        -0.002361      0.001990      0.001174
      6.28590      5.25301      9.32143        -0.000543      0.000406     -0.000285
      4.07956     10.51412      8.92634         0.001021      0.000198      0.001086
      1.51802      4.95292      3.06820         0.000746     -0.002133     -0.000807
      5.43157      7.64903      6.07062        -0.002167      0.001631     -0.001147
      5.60873     12.89296      8.71555        -0.000910      0.000386      0.000457
      4.65515      1.73462      4.59057         0.000148     -0.001217      0.001038
      3.25286      2.34921      6.78050         0.000109      0.000499      0.000792
      4.27955      5.44171      7.36685        -0.001189      0.000603     -0.000192
      6.55285      8.16035      0.86035        -0.000159     -0.001111     -0.001224
      6.72432      9.29296      3.83410         0.004287     -0.001490     -0.000090
      6.47443      5.14195      5.23568         0.000023      0.002948     -0.002479
      3.82448      9.56647      3.42586        -0.000322      0.000100      0.001751
      0.88747      1.64268      4.71000         0.000925      0.002099     -0.000063
      1.74199     10.31778      1.68726        -0.000038     -0.000676      0.000985
      2.88573      3.97498      2.01595        -0.001712      0.000444     -0.000382
      6.02909      3.47755      0.45688        -0.000976      0.000320      0.000053
      3.72977     10.47528      1.65691         0.000013      0.000161     -0.000525
      3.71513     12.52291      8.75192        -0.000778     -0.000078      0.000362
      6.13340      0.02307      0.13907         0.001603      0.000229     -0.000135
      6.06932      1.21969      3.16377        -0.001857      0.000213      0.000156
      2.90638      6.25613      8.70942         0.001683      0.000383      0.000367
      4.83842      9.03076      7.54629        -0.000534     -0.001437      0.001490
      4.88109      7.03766      1.21652        -0.000421      0.000308      0.002266
      3.59694     11.23161      4.70113        -0.001643      0.001702     -0.000770
      6.10367      6.00112      7.24689        -0.000079     -0.003346      0.000558
      5.97632      4.96327      3.26847         0.001227     -0.000333     -0.000034
      4.46929      7.83174      4.33057         0.000746     -0.000069     -0.000449
      5.47175      2.51423      6.59869         0.000561      0.000922     -0.000466
      2.00134      9.47199      9.33042         0.001412     -0.001718     -0.000938
      2.36835      5.05155      5.50860        -0.002882      0.002105     -0.000223
      1.17421      7.74063      2.78845         0.000596      0.001334      0.000362
      1.80902      8.24472      6.36077         0.003286      0.003091     -0.000660
 -----------------------------------------------------------------------------------
    total drift:                                0.010170      0.026408     -0.022231
```

### From the stresses to their changes

With a finite basis, VASP's normal stresses carry an offset, which its energies don't, and which falls as one over the volume. It can be read from any strain that changes the volume, provided that both its cells settled and stayed in the same state. Between the two signs, Simpson's rule gives the work per volume as (σ₊ + 4σ₀ + σ₋)·ε/3, and the excess of that over the rise in energy per volume, divided by the change in relative volume, is the offset.

| strain | work (MPa) | rise in energy (MPa) | change in relative volume | offset (GPa) |
| --- | --- | --- | --- | --- |
| 1 | -1.24 | -7.16 | 0.020 | 0.296 |
| 2 | -1.21 | -7.00 | 0.020 | 0.290 |
| 3 | -1.28 | -7.87 | 0.020 | 0.329 |

Their median, 0.296 GPa, times the unstrained volume over the cell's own, is taken off every normal stress from here on. The values span 0.040 GPa. That leaves the unstrained cell with a stress of -0.342 -0.349 -0.328 0.009 -0.011 -0.003 GPa.

Strain 1. Less the offset, the relaxed stress is 0.843 0.001 0.062 0.007 -0.041 -0.009 GPa, and the opposite strain's -1.622 -0.716 -0.782 0.002 0.018 0.008. Half their difference is 1.233 0.359 0.422 0.003 -0.030 -0.009 GPa. From the first points, with the atoms clamped, it is 2.014 0.611 0.779 0.066 -0.023 0.058 GPa. The atoms relaxed away from where the strain put them. Taking half the difference between the two signs, the root mean square and the largest shift of each element are, in mÅ: O 14.0 and 25.4; F 14.4 and 27.6; Mg 6.6 and 9.2; Zn 13.0 and 19.3; Sn 21.2 and 32.1.

Strain 2. Less the offset, the relaxed stress is -0.003 0.707 0.154 -0.118 0.004 0.021 GPa, and the opposite strain's -0.705 -1.454 -0.890 0.155 -0.055 -0.041. Half their difference is 0.351 1.080 0.522 -0.137 0.030 0.031 GPa. From the first points, with the atoms clamped, it is 0.644 1.918 0.753 -0.070 -0.025 -0.016 GPa. The atoms relaxed away from where the strain put them. Taking half the difference between the two signs, the root mean square and the largest shift of each element are, in mÅ: O 15.8 and 21.9; F 15.3 and 27.5; Mg 10.8 and 16.3; Zn 17.8 and 33.0; Sn 22.5 and 28.1.

Strain 3. Less the offset, the relaxed stress is 0.039 0.169 0.437 -0.064 -0.067 -0.052 GPa, and the opposite strain's -0.791 -0.898 -1.289 0.052 0.017 0.030. Half their difference is 0.415 0.533 0.863 -0.058 -0.042 -0.041 GPa. From the first points, with the atoms clamped, it is 0.780 0.721 1.684 0.013 0.030 -0.048 GPa. The atoms relaxed away from where the strain put them. Taking half the difference between the two signs, the root mean square and the largest shift of each element are, in mÅ: O 13.4 and 17.2; F 23.6 and 49.9; Mg 16.0 and 20.5; Zn 26.0 and 55.6; Sn 19.9 and 35.5.

Strain 4. Less the offset, the relaxed stress is -0.316 -0.534 -0.410 0.343 0.018 0.007 GPa, and the opposite strain's -0.364 -0.153 -0.303 -0.274 -0.057 -0.022. Half their difference is 0.024 -0.191 -0.054 0.308 0.037 0.014 GPa. From the first points, with the atoms clamped, it is 0.106 -0.098 0.027 0.761 -0.066 -0.066 GPa. The atoms relaxed away from where the strain put them. Taking half the difference between the two signs, the root mean square and the largest shift of each element are, in mÅ: O 21.7 and 27.1; F 22.7 and 47.0; Mg 11.1 and 15.0; Zn 26.1 and 38.9; Sn 27.3 and 38.6.

Strain 5. Less the offset, the relaxed stress is -0.391 -0.299 -0.441 0.038 0.402 0.055 GPa, and the opposite strain's -0.295 -0.359 -0.288 -0.023 -0.431 -0.074. Half their difference is -0.048 0.030 -0.077 0.030 0.416 0.064 GPa. From the first points, with the atoms clamped, it is 0.029 0.026 0.109 -0.066 0.766 0.084 GPa. The atoms relaxed away from where the strain put them. Taking half the difference between the two signs, the root mean square and the largest shift of each element are, in mÅ: O 18.4 and 33.8; F 22.6 and 66.4; Mg 9.5 and 14.9; Zn 20.8 and 47.0; Sn 16.0 and 21.2.

Strain 6. Less the offset, the relaxed stress is -0.368 -0.301 -0.426 0.021 0.053 0.345 GPa, and the opposite strain's -0.319 -0.390 -0.259 0.012 -0.095 -0.354. Half their difference is -0.024 0.044 -0.084 0.004 0.074 0.349 GPa. From the first points, with the atoms clamped, it is 0.069 -0.042 -0.090 -0.066 0.083 0.629 GPa. The atoms relaxed away from where the strain put them. Taking half the difference between the two signs, the root mean square and the largest shift of each element are, in mÅ: O 8.9 and 12.0; F 12.7 and 22.8; Mg 13.5 and 17.4; Zn 12.2 and 15.5; Sn 16.8 and 22.2.

### Checks

The energies give a second estimate of each strain's stiffness, ε·Cε/|ε|², which owes nothing to the stresses. It can be much noisier, since the number of plane waves changes in steps with the cell, and so is only a check against gross errors. The sag is the work done on a cell, by the trapezoid rule, less its rise in energy, as a mean over the two signs. It is near zero if the response is linear, and large if the atoms or electrons fell into another state.

| strain | stiffness from the stresses (GPa) | from the energies (GPa) | mean sag (meV/atom) | largest shift of an atom (mÅ) | largest stress that the fit misses (GPa) |
| --- | --- | --- | --- | --- | --- |
| 1 | 123.3 | 119.7 | 0.014 | 33.7 | 0.009 |
| 2 | 108.0 | 105.5 | 0.010 | 35.1 | 0.007 |
| 3 | 86.3 | 83.3 | 0.012 | 63.3 | 0.015 |
| 4 | 20.6 | 19.4 | 0.011 | 58.2 | 0.010 |
| 5 | 27.8 | 26.0 | 0.015 | 77.4 | 0.005 |
| 6 | 23.3 | 22.0 | 0.011 | 26.7 | 0.007 |

To test the k-mesh, strain 1's relaxed cells were calculated again on a 4×3×3 mesh, without relaxing further. Less the offset, the stress came out, in GPa, as:

```
strain 1          0.8435 0.0024 0.0638 0.0072 -0.0415 -0.0093
strain 1 reversed -1.6203 -0.7134 -0.7790 0.0022 0.0180 0.0080
```

Divided by the strain's smallest component, 1%, the change in half their difference moves a constant by at most 0.06 GPa.

To test the strain's size, strain 6 was repeated at half of it.

For ε₆ = 0.75%, the points were:

```
point 1
DAV:  16    -0.448187403070E+03   -0.17772E-05   -0.17525E-06  2816   0.198E-02
   1 F= -.44818740E+03 E0= -.44818740E+03  d E =-.448946E-13
  in kB       0.10130     0.71312     0.72948    -3.11319     0.24757    -0.31858
  largest force 67.1 meV/Å
point 2
DAV:  11    -0.448189476973E+03    0.16603E-05   -0.99625E-06  3816   0.384E-02
   1 F= -.44818948E+03 E0= -.44818948E+03  d E =-.982797E-24
  in kB      -0.36359    -0.55546    -0.27767    -1.70273    -0.09993    -0.32117
  largest force 9.2 meV/Å
point 3
DAV:  12    -0.448189373554E+03    0.17551E-05   -0.10943E-05  3632   0.348E-02
   1 F= -.44818937E+03 E0= -.44818937E+03  d E =-.208117E-16
  in kB       0.83366     0.37292     0.90035    -1.38712    -0.22482    -0.43726
  largest force 13.0 meV/Å
point 4
DAV:  11    -0.448189604523E+03   -0.85375E-06   -0.12933E-05  3856   0.488E-02
   1 F= -.44818960E+03 E0= -.44818960E+03  d E =-.215048E-12
  in kB       0.76213     0.41296     0.88120    -1.58409    -0.14477    -0.36462
  largest force 7.8 meV/Å
point 5
DAV:  14    -0.448189284361E+03   -0.43811E-06   -0.14095E-06  2528   0.171E-02
   1 F= -.44818928E+03 E0= -.44818928E+03  d E =-.434348E-29
  in kB       0.48392     0.26444     0.73093    -1.94046     0.03789    -0.25224
  largest force 13.4 meV/Å
point 6
DAV:  14    -0.448189640047E+03   -0.95541E-06   -0.10914E-06  2456   0.167E-02
   1 F= -.44818964E+03 E0= -.44818964E+03  d E =-.717416E-23
  in kB       0.51517     0.18529     0.69448    -1.70745    -0.06917    -0.33605
  largest force 9.2 meV/Å
point 7
DAV:  14    -0.448189640122E+03    0.12941E-06   -0.12510E-06  2408   0.173E-02
   1 F= -.44818964E+03 E0= -.44818964E+03  d E =-.435870E-23
  in kB       0.64786     0.30585     0.85566    -1.72700    -0.02731    -0.37469
  largest force 11.7 meV/Å
point 8
DAV:  14    -0.448189511757E+03   -0.99666E-07   -0.12630E-06  2432   0.188E-02
   1 F= -.44818951E+03 E0= -.44818951E+03  d E =-.154855E-21
  in kB       0.64878     0.30831     0.88395    -1.76697     0.04804    -0.44074
  largest force 5.6 meV/Å
point 9
DAV:  14    -0.448189592714E+03    0.42514E-06   -0.11734E-06  2360   0.194E-02
   1 F= -.44818959E+03 E0= -.44818959E+03  d E =-.199290E-21
  in kB       0.74424     0.38111     0.92259    -1.70005     0.02446    -0.47595
  largest force 16.4 meV/Å
point 10
DAV:  14    -0.448188474991E+03    0.71952E-06   -0.20240E-06  2568   0.266E-02
   1 F= -.44818847E+03 E0= -.44818847E+03  d E =-.175571E-21
  in kB       0.94267     0.47408     0.80607    -1.42913    -0.12977    -0.62227
  largest force 22.5 meV/Å
point 11
DAV:  14    -0.448189578970E+03   -0.14921E-05   -0.25005E-06  2528   0.201E-02
   1 F= -.44818958E+03 E0= -.44818958E+03  d E =-.204223E-21
  in kB       0.82148     0.38891     0.92794    -1.66510    -0.01357    -0.50634
  largest force 9.2 meV/Å
point 12
DAV:  14    -0.448189547316E+03   -0.16735E-09   -0.80537E-07  2384   0.131E-02
   1 F= -.44818955E+03 E0= -.44818955E+03  d E =-.140768E-21
  in kB       0.70885     0.29332     0.89667    -1.59598    -0.08942    -0.48309
  largest force 14.5 meV/Å
point 13
DAV:  14    -0.448189660386E+03   -0.27585E-06   -0.63694E-07  2336   0.115E-02
   1 F= -.44818966E+03 E0= -.44818966E+03  d E =-.772611E-22
  in kB       0.66167     0.20901     0.88394    -1.64373    -0.07377    -0.42883
  largest force 4.6 meV/Å
point 14
DAV:  14    -0.448189661768E+03    0.42710E-08   -0.66545E-08  2216   0.362E-03
   1 F= -.44818966E+03 E0= -.44818966E+03  d E =-.986566E-22
  in kB       0.66384     0.21232     0.88654    -1.64275    -0.07408    -0.42874
  largest force 4.8 meV/Å
```

For ε₆ = −0.75%, the points were:

```
point 1
DAV:  18    -0.448187289460E+03    0.13854E-05   -0.10768E-05  3752   0.365E-02
   1 F= -.44818729E+03 E0= -.44818729E+03  d E =-.300936E-23
  in kB       2.22692     1.73902     1.26806     3.18816    -0.41210     0.52080
  largest force 67.7 meV/Å
point 2
DAV:  14    -0.448189208525E+03    0.26244E-06   -0.33657E-06  2640   0.268E-02
   1 F= -.44818921E+03 E0= -.44818921E+03  d E =-.309516E-17
  in kB       0.49160     0.70037     0.02658     1.74297     0.01178     0.43712
  largest force 16.0 meV/Å
point 3
DAV:  11    -0.448189233982E+03    0.43003E-06   -0.95101E-06  3392   0.286E-02
   1 F= -.44818923E+03 E0= -.44818923E+03  d E =-.277933E-13
  in kB       0.34626     0.69335    -0.03887     1.74684    -0.01940     0.47058
  largest force 9.9 meV/Å
point 4
DAV:  12    -0.448189241889E+03   -0.13931E-05   -0.10347E-05  3536   0.278E-02
   1 F= -.44818924E+03 E0= -.44818924E+03  d E =-.909731E-32
  in kB       0.93119     1.24377     0.56357     1.77944     0.00043     0.37141
  largest force 7.9 meV/Å
point 5
DAV:  14    -0.448189272267E+03   -0.20451E-06   -0.85072E-07  2408   0.160E-02
   1 F= -.44818927E+03 E0= -.44818927E+03  d E =-.518867E-27
  in kB       0.44538     0.72313     0.03330     1.77401    -0.02774     0.42556
  largest force 5.1 meV/Å
point 6
DAV:  14    -0.448189230314E+03   -0.29061E-06   -0.82810E-07  2408   0.123E-02
   1 F= -.44818923E+03 E0= -.44818923E+03  d E =-.453485E-23
  in kB       0.44600     0.77396     0.02617     1.75731    -0.02920     0.50309
  largest force 7.5 meV/Å
point 7
DAV:  19    -0.448176891110E+03   -0.60020E-06   -0.19677E-06  2624   0.212E-02
   1 F= -.44817689E+03 E0= -.44817689E+03  d E =-.286187E-23
  in kB       0.40739     1.10852    -0.26720     1.39077    -0.16344     1.75971
  largest force 115.2 meV/Å
point 8
DAV:  18    -0.448188999532E+03    0.67478E-06   -0.22233E-06  2664   0.219E-02
   1 F= -.44818900E+03 E0= -.44818900E+03  d E =-.456542E-22
  in kB       0.32105     0.75085    -0.09348     1.71427    -0.07312     0.66075
  largest force 6.7 meV/Å
point 9
DAV:  14    -0.448189217834E+03   -0.82269E-06   -0.78869E-07  2432   0.127E-02
   1 F= -.44818922E+03 E0= -.44818922E+03  d E =-.108456E-21
  in kB       0.44820     0.80715     0.03895     1.73594    -0.03727     0.55700
  largest force 12.4 meV/Å
point 10
DAV:  14    -0.448189245458E+03   -0.80829E-07   -0.64423E-07  2264   0.117E-02
   1 F= -.44818925E+03 E0= -.44818925E+03  d E =-.287263E-21
  in kB       0.34809     0.74677    -0.04197     1.73453    -0.04878     0.53919
  largest force 15.9 meV/Å
point 11
DAV:  14    -0.448189224354E+03   -0.20557E-06   -0.12876E-06  2304   0.202E-02
   1 F= -.44818922E+03 E0= -.44818922E+03  d E =-.277044E-21
  in kB       0.49611     0.82557     0.12335     1.74418    -0.07292     0.55646
  largest force 8.2 meV/Å
point 12
DAV:  14    -0.448189148798E+03   -0.95060E-07   -0.12533E-06  2264   0.152E-02
   1 F= -.44818915E+03 E0= -.44818915E+03  d E =-.223417E-21
  in kB       0.54404     0.78588     0.15714     1.79035    -0.05051     0.56929
  largest force 7.9 meV/Å
point 13
DAV:  14    -0.448189232550E+03   -0.28107E-07   -0.88296E-07  2240   0.151E-02
   1 F= -.44818923E+03 E0= -.44818923E+03  d E =-.174100E-21
  in kB       0.53797     0.81737     0.12489     1.77700    -0.03823     0.54761
  largest force 7.4 meV/Å
point 14
DAV:  14    -0.448189234364E+03   -0.26987E-07   -0.69852E-07  2360   0.140E-02
   1 F= -.44818923E+03 E0= -.44818923E+03  d E =-.406091E-21
  in kB       0.42826     0.82377     0.00005     1.72199    -0.06898     0.50876
  largest force 6.1 meV/Å
point 15
DAV:  14    -0.448189177537E+03   -0.46266E-06   -0.13320E-06  2360   0.182E-02
   1 F= -.44818918E+03 E0= -.44818918E+03  d E =-.391976E-21
  in kB       0.43244     0.89794    -0.05351     1.72400    -0.05174     0.49465
  largest force 9.8 meV/Å
point 16
DAV:  14    -0.448189246234E+03   -0.82386E-07   -0.80483E-07  2240   0.140E-02
   1 F= -.44818925E+03 E0= -.44818925E+03  d E =-.304672E-21
  in kB       0.40906     0.79243    -0.01864     1.75040    -0.08289     0.52115
  largest force 6.2 meV/Å
point 17
DAV:  15    -0.448189071248E+03   -0.18585E-05   -0.22116E-06  2432   0.252E-02
   1 F= -.44818907E+03 E0= -.44818907E+03  d E =-.229692E-21
  in kB       0.84164     1.10342     0.52505     1.79456    -0.08544     0.58380
  largest force 11.2 meV/Å
point 18
DAV:  14    -0.448189253804E+03   -0.88309E-06   -0.18005E-06  2432   0.173E-02
   1 F= -.44818925E+03 E0= -.44818925E+03  d E =-.345459E-21
  in kB       0.48283     0.85036     0.09602     1.76401    -0.09533     0.53459
  largest force 10.9 meV/Å
point 19
DAV:  14    -0.448189272120E+03   -0.30820E-06   -0.78356E-07  2432   0.122E-02
   1 F= -.44818927E+03 E0= -.44818927E+03  d E =-.246583E-21
  in kB       0.47021     0.74847     0.05614     1.77534    -0.02827     0.42478
  largest force 5.0 meV/Å
point 20
DAV:  14    -0.448189273280E+03   -0.15403E-07   -0.74094E-08  2168   0.376E-03
   1 F= -.44818927E+03 E0= -.44818927E+03  d E =-.250622E-21
  in kB       0.41534     0.69344     0.00056     1.77584    -0.02876     0.42562
  largest force 4.9 meV/Å
```

Less the offset, the relaxed stress is -0.363 -0.318 -0.385 0.007 0.043 0.164 GPa, and the opposite strain's -0.338 -0.366 -0.296 0.003 -0.043 -0.178. Half their difference is -0.012 0.024 -0.044 0.002 0.043 0.171 GPa. Doubled, that is -0.025 0.048 -0.089 0.005 0.085 0.342 GPa, against the whole strain's -0.024 0.044 -0.084 0.004 0.074 0.349. The difference has a part of 0.0006 GPa that is common to the three normal stresses, and at most 0.0115 GPa besides. The first is read as noise in the pressure, which any strain would have, and over a normal strain of 1% it is 0.06 GPa in a constant. The second holds noise as well as any curvature, and over the whole strain's smallest component, 1.5%, it is 0.77 GPa.

### The tensor

A least-squares fit of a tensor with the crystal's symmetry to all these stresses has 15 to spare. It leaves at most 1.52 GPa unexplained in a constant, and a standard deviation of 0.76 GPa. With the atoms relaxed it is, in GPa:

```
   123.3     35.5     41.8      1.2     -3.1     -1.4
    35.5    108.0     52.8    -13.0      2.3      3.0
    41.8     52.8     86.3     -4.3     -4.8     -5.1
     1.2    -13.0     -4.3     20.6      2.3      0.6
    -3.1      2.3     -4.8      2.3     27.8      4.6
    -1.4      3.0     -5.1      0.6      4.6     23.3
```

With the atoms clamped it is:

```
   201.4     62.8     78.0      6.9      0.6      5.0
    62.8    191.8     73.7     -6.7      0.4     -2.4
    78.0     73.7    168.4      1.6      6.0     -5.6
     6.9     -6.7      1.6     50.7     -4.4     -4.4
     0.6      0.4      6.0     -4.4     51.0      5.6
     5.0     -2.4     -5.6     -4.4      5.6     41.9
```

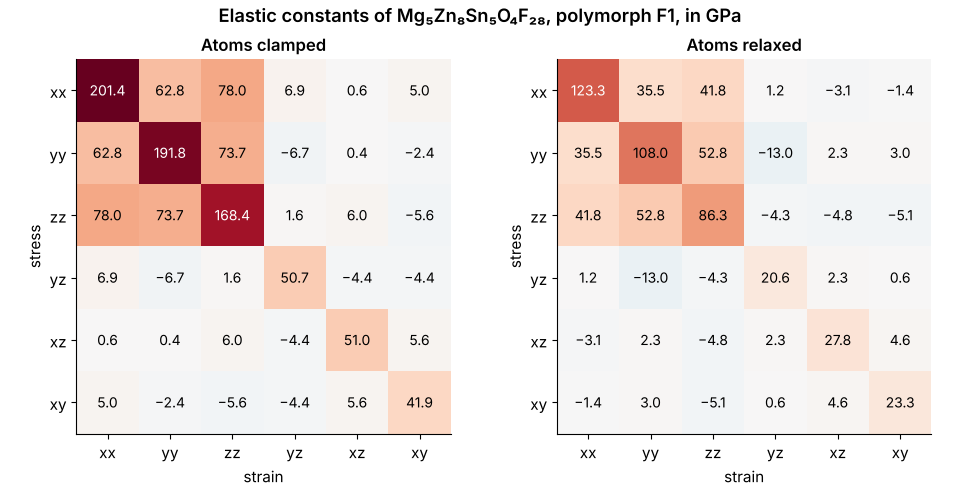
The elastic constants of polymorph F1 in GPa, with the atoms carried along by the strain (left) and after they relax (right). The atoms' own relaxation lowers the six diagonal constants by 39 to 59%.

The error bar of a constant is taken as the root of the summed squares of the fit's scatter, the change with the mesh and the change with the size of the strain, which is √(0.76² + 0.06² + 0.77²) = 1.08 GPa. A constant with an index of 1, 2 or 3 also has the noise in the pressure, which makes √(1.08² + 0.06²) = 1.08 GPa. It covers those alone, as far as the runs here test them. It leaves out the cutoff, the Fourier grids, the limit on forces, the stress left in the unstrained cell, the functional's error and the effect of temperature.

A crystal is mechanically stable if every strain costs energy, which needs all six eigenvalues to be positive in Kelvin's form, where each shear's row and column is multiplied by √2. They are 30.2, 38.6, 45.2, 64.9, 87.5 and 194.4 GPa. It is mechanically stable, since the tensor's least eigenvalue is 30.2 GPa, for a strain in the proportions ε₂ = 0.49, ε₃ = −0.42, ε₄ = 1, ε₅ = −0.31, ε₆ = −0.35. This tests uniform strains only. The atoms relax within each strained cell's own size and symmetry, so an unstable vibration need not show.

In 1 of the 15 cells the relaxation stopped above the limit on forces, at up to 10 meV/Å.

Less the basis's offset, the unstrained cell keeps a stress of up to 0.35 GPa, so it is a little off its minimum, which the error bars don't cover.

### A polycrystal's moduli

The compliance is the tensor's inverse. In 1/TPa it is:

```
    9.96    -1.69    -3.88    -2.54     0.82    -0.14
   -1.69    15.05    -8.35     8.33    -2.98    -3.52
   -3.88    -8.35    18.92    -1.60     2.93     4.49
   -2.54     8.33    -1.60    54.36    -5.35    -1.98
    0.82    -2.98     2.93    -5.35    38.36    -6.37
   -0.14    -3.52     4.49    -1.98    -6.37    45.69
```

Voigt's bound gives every grain the same strain. With A = C₁₁ + C₂₂ + C₃₃ = 317.6, B = C₁₂ + C₁₃ + C₂₃ = 130.1 and D = C₄₄ + C₅₅ + C₆₆ = 71.6 GPa, the bulk modulus is (A + 2B)/9 = 64.2 GPa and the shear modulus (A − B + 3D)/15 = 26.8 GPa. Reuss's bound gives every grain the same stress. The same sums of the compliance are A′ = 43.94, B′ = -13.92 and D′ = 138.40 per TPa, so the bulk modulus is 1/(A′ + 2B′) = 62.1 GPa and the shear modulus 15/(4A′ − 4B′ + 3D′) = 23.2 GPa.

Hill's means of the two bounds are K = 63.2 GPa and G = 25.0 GPa. Young's modulus is then 9KG/(3K + G) = 66.3 GPa, and Poisson's ratio (3K − 2G)/(6K + 2G) = 0.325. The universal index of anisotropy comes from the ratios of the bounds, as 5 × 26.824/23.196 + 64.189/62.135 − 6 = 0.82, where an isotropic solid has 0.

Pugh's ratio K/G is 2.53. The larger it is, the more easily the crystal shears for its resistance to compression.

### How it depends on direction

Written with four indices, C_ijkl is the entry of Voigt's matrix, and S_ijkl is that of the compliance above, halved for each of its two pairs of indices that is a shear. Along a unit vector n, Young's modulus is 1/(S_ijkl n_i n_j n_k n_l), and the linear compressibility, by which a pressure shortens that direction, is S_ijkk n_i n_j. The shear modulus and Poisson's ratio also depend on a second direction at right angles, so the table has their ranges. The squares of the three sound speeds are the eigenvalues of C_ijkl n_j n_l over the density. The directions are those of the conventional cell.

| direction | Young's modulus (GPa) | linear compressibility (1/TPa) | shear modulus (GPa) | Poisson's ratio | sound speeds (km/s) |
| --- | --- | --- | --- | --- | --- |
| [1 0 0] | 100.4 | 4.39 | 20.3 to 28.8 | 0.11 to 0.45 | 2.06, 2.52, 5.06 |
| [0 1 0] | 68.9 | 5.08 | 18.0 to 22.6 | 0.06 to 0.59 | 1.94, 2.24, 4.79 |
| [0 0 1] | 53.9 | 7.82 | 15.2 to 31.1 | 0.20 to 0.38 | 1.79, 2.55, 4.13 |
| [1 1 0] | 66.7 | 5.18 | 21.1 to 35.8 | 0.13 to 0.52 | 2.21, 2.84, 4.58 |
| [1 −1 0] | 51.9 | 4.51 | 17.0 to 37.9 | 0.25 to 0.52 | 1.89, 2.86, 4.49 |
| [1 0 1] | 59.1 | 7.30 | 17.3 to 29.5 | 0.20 to 0.36 | 1.95, 2.51, 4.27 |
| [1 0 −1] | 68.7 | 6.43 | 16.0 to 26.9 | 0.10 to 0.46 | 1.85, 2.43, 4.58 |
| [0 1 1] | 46.6 | 7.66 | 20.0 to 30.1 | 0.15 to 0.49 | 2.14, 2.52, 4.10 |
| [0 1 −1] | 58.5 | 4.25 | 21.5 to 23.4 | 0.08 to 0.67 | 2.12, 2.29, 4.69 |
| [1 1 1] | 57.0 | 7.49 | 21.4 to 24.8 | 0.10 to 0.47 | 2.21, 2.40, 4.28 |
| [1 1 −1] | 58.2 | 4.21 | 24.3 to 34.0 | 0.15 to 0.60 | 2.32, 2.82, 4.58 |
| [1 −1 1] | 52.3 | 4.35 | 18.5 to 31.9 | 0.23 to 0.54 | 1.98, 2.64, 4.48 |
| [1 −1 −1] | 44.9 | 6.96 | 19.6 to 34.2 | 0.19 to 0.49 | 2.04, 2.73, 4.14 |

Over all directions, given as Cartesian unit vectors, Young's modulus runs from 43.8 GPa along (-0.24, 0.84, 0.48) to 101.2 GPa along (0.99, -0.03, -0.11), and the linear compressibility runs from 3.57 per TPa along (-0.17, 0.83, -0.53) to 8.19 per TPa along (0.14, 0.56, 0.82). The shear modulus runs from 15.2 to 43.1 GPa, and Poisson's ratio from 0.03 to 0.67.

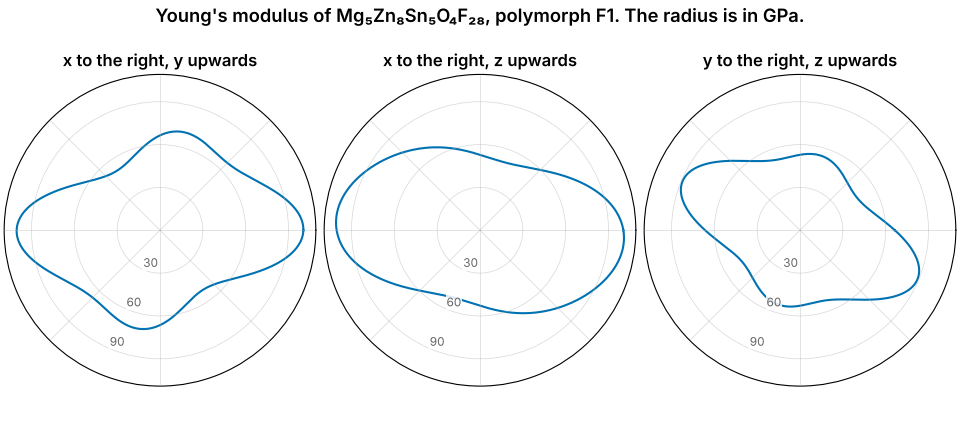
Young's modulus of polymorph F1 along each direction in the three Cartesian planes. An isotropic solid would give three equal circles. Over all directions, in these planes or not, it runs from 43.8 to 101.2 GPa.

### Sound and the Debye temperature

With the standard atomic masses, the cell's 1834.07 u in 632.34 Å³ make a density ρ of 4.816 g/cm³. In a polycrystal the longitudinal speed is √((K + 4G/3)/ρ) = 4.476 km/s and the transverse √(G/ρ) = 2.279 km/s. With these as v_l and v_t, Debye's mean speed is v = [(2/v_t³ + 1/v_l³)/3]^(−1/3) = 2.554 km/s. Averaging the single crystal's own 1/v³ over directions gives 2.517 km/s instead. With 50 atoms in the cell, Debye's wave number is k_D = (6π² N/V)^(1/3) = 1.6730 per Å, and the Debye temperature is ħ k_D v/k_B = 326 K. It governs the lattice's heat capacity at low temperatures, and ignores the optical branches.

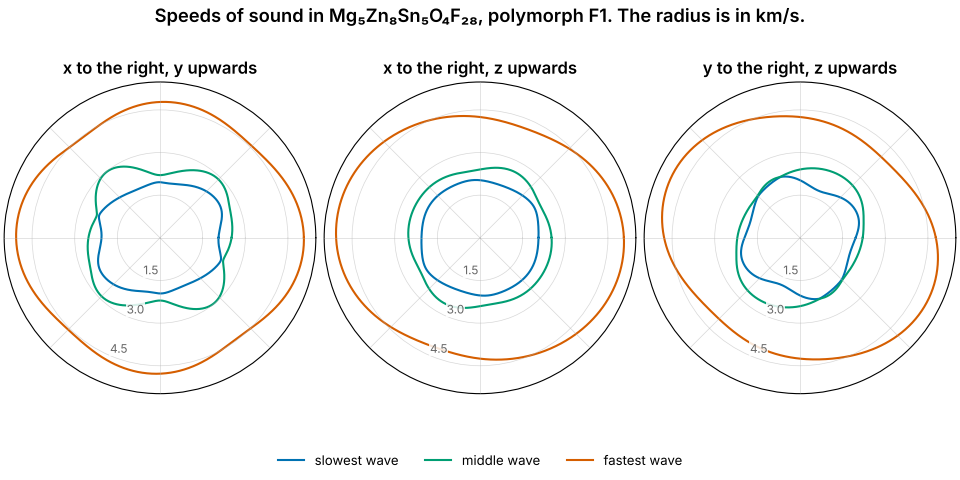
The phase speeds of the three sound waves of polymorph F1 along each direction in the three Cartesian planes. In these planes the slowest falls to 1.78 km/s, and the fastest reaches 5.08 km/s.

For error bars, the working above was repeated on 1,000 tensors. In each, every independent constant was shifted by a Gaussian draw with a standard deviation of 1.08 GPa. The noise in the pressure, 0.06 GPa, was drawn once for all the constants whose indices are both at most 3, and separately for each that has one such index. Half the range that holds the middle 68% of the results gives K = 63.2 ± 0.5 GPa, G = 25.0 ± 0.5 GPa, a Young's modulus of 66.3 ± 1.2 GPa, a Poisson's ratio of 0.325 ± 0.004, a longitudinal speed of 4.48 ± 0.02 km/s, a transverse speed of 2.28 ± 0.02 km/s and a Debye temperature of 326 ± 3 K. These leave out the uncertainty of Hill's mean itself, which the bounds put within ±1.0 GPa for K and ±1.8 GPa for G.

### Films

A film that is held to a substrate has an equal strain e in its plane and no stress on its faces. Its energy per volume is M e², where M is the plane's biaxial modulus, and its strain along the normal is proportional to e. The tensor gives these for the low-index planes:

| plane | biaxial modulus (GPa) | normal strain over e | energy at a misfit of 2% (meV/atom) |
| --- | --- | --- | --- |
| (1 0 0) | 122.5 | -0.65 | 3.9 |
| (0 1 0) | 114.0 | -0.70 | 3.6 |
| (0 0 1) | 97.5 | -1.09 | 3.1 |
| (1 1 0) | 92.9 | -0.94 | 2.9 |
| (1 0 1) | 99.3 | -0.96 | 3.1 |
| (1 0 −1) | 117.2 | -0.72 | 3.7 |
| (1 −1 0) | 79.0 | -1.06 | 2.5 |
| (0 1 1) | 93.8 | -1.19 | 3.0 |
| (0 1 −1) | 96.3 | -0.93 | 3.0 |
| (1 1 1) | 121.8 | -0.79 | 3.8 |
| (1 1 −1) | 84.4 | -1.00 | 2.7 |
| (1 −1 1) | 77.6 | -1.11 | 2.5 |
| (1 −1 −1) | 91.0 | -1.00 | 2.9 |

### How far to trust it

These are the constants of a perfect crystal at 0 K without vibrations. Warming usually softens a crystal, and pores soften a polycrystal much more. No error bar here covers the functional's own error. The cell has no centre of inversion, so a strain may polarise it. These constants are at zero electric field, and the sound speeds leave out the stiffening that such a polarisation would bring.

Further known sources of error: an incomplete relaxation.

## Ideal strength of Mg5Zn8Sn5O4F28, polymorph F1

The ideal strength is the highest stress that a perfect crystal bears before it gives way. A real one fails at its flaws far sooner, but the ideal strength sets the limit, and shows which bonds go first and whether shear or tension is the easier way to fail.

The values are for this polymorph's structure F1-1.

The settings and the unstrained structure are those of the elastic constants: VASP with plane waves up to 600 eV and r²SCAN+rVV10, in a cell of 50 atoms with a 3×2×2 k-mesh. There is no spin polarisation or spin–orbit coupling. A load is applied in steps, each to the last one's relaxed cell. One strain is imposed, and the other five and the atoms relax until those stresses match the unstrained cell's, to forces under 10 meV/Å, or 20 after eight points. A relaxation starts from a guess in the open learned potential PET-OMat, where that stays near the start. That guess could break a bond too soon, so where the stress falls by over 3% straight after its highest, the step is done again without it. A load ends once its stress has fallen by about 2% from its highest, or after twelve steps, or at a step that doesn't settle. So only the first peak is found, which may be a slip or a change of structure rather than a fracture. The first pull is across the most widely spaced planes. The shear slides the most widely spaced planes along their shortest repeat, in one sense only. The cell keeps whatever symmetry the load leaves it, so a weaker way of failing that breaks that symmetry, or needs a larger cell, would be missed. The numbers of k-points and of points in the Fourier grids stay as they were, so along a stretch the k-mesh gets finer and the grids coarser.

For each point the listings have VASP's last cycle, its energy in eV and its stress, and then the largest force. The stress is in kbar, in the order xx, yy, zz, xy, yz, zx, and is positive in compression. In the tables it is multiplied by −0.1 and resolved on the load. It is the true stress, and the strain is the engineering one. Normal stresses first have the finite basis's offset taken off, which is 0.296 GPa, with tension positive, times the unstrained volume over the cell's own. The unstrained cell keeps a stress of -0.342 -0.349 -0.328 0.009 -0.011 -0.003 GPa, with tension positive and in the order xx, yy, zz, yz, xz, xy. Indices are the conventional cell's, and Cartesian directions refer to the frame that has x along a and y in the plane of a and b. The unstrained cell's last point was:

```
DAV:  14    -0.448191648445E+03   -0.19325E-07   -0.52691E-08  2384   0.330E-03
   1 F= -.44819165E+03 E0= -.44819165E+03  d E =-.650600E-17
  in kB       0.45901     0.52189     0.31392     0.03077    -0.08845     0.10782
```

Gaps are followed on the k-mesh alone, whose points are in the calculated cell's reciprocal vectors, so the true one may be smaller.

The levels, in eV, are:

```
on the mesh  k = 0.3333 0.0000 0.0000  highest filled 2.6903  lowest empty 6.1227
on the mesh  k = 0.3333 0.5000 0.5000  highest filled 2.6805  lowest empty 5.9281
```

The gap is 5.9281 − 2.6903 = 3.2378 eV.

### The pull across (0 0 1)

In Cartesian axes the pull is along (0.00, 0.00, 1.00). Each step adds a strain of 4% to the last cell.

Step 1:

```
point 1
DAV:  30    -0.448049422428E+03    0.15284E-05   -0.25846E-06  2456   0.231E-02
   1 F= -.44804942E+03 E0= -.44804942E+03  d E =-.102988E-21
  in kB       1.51951     1.73895   -19.42776     0.01568    -0.22568     0.60018
  largest force 105.6 meV/Å
point 2
DAV:  19    -0.448067204521E+03   -0.23707E-05   -0.28095E-06  2528   0.293E-02
   1 F= -.44806720E+03 E0= -.44806720E+03  d E =-.319018E-13
  in kB       0.21493     0.31474   -19.67868    -0.11194    -0.05415     0.06918
  largest force 39.7 meV/Å
point 3
DAV:  14    -0.448068120554E+03    0.20538E-05   -0.10062E-05  3248   0.447E-02
   1 F= -.44806812E+03 E0= -.44806812E+03  d E =-.626369E-11
  in kB       0.46447     0.61801   -18.37904     0.05689    -0.07790     0.00677
  largest force 21.3 meV/Å
point 4
DAV:  17    -0.448065346878E+03   -0.87042E-06   -0.19696E-06  2632   0.216E-02
   1 F= -.44806535E+03 E0= -.44806535E+03  d E =-.852948E-28
  in kB       0.46164     0.57209   -17.33843     0.18029    -0.13159    -0.02618
  largest force 42.2 meV/Å
point 5
DAV:  12    -0.448068711022E+03    0.11662E-05   -0.11340E-05  3824   0.537E-02
   1 F= -.44806871E+03 E0= -.44806871E+03  d E =-.524376E-28
  in kB      -0.18917    -0.09071   -18.78127     0.07869    -0.08464     0.06530
  largest force 18.5 meV/Å
point 6
DAV:  48    -0.448067149431E+03    0.10293E-05   -0.20760E-05  4136   0.306E-02
   1 F= -.44806715E+03 E0= -.44806715E+03  d E =-.215927E-24
  in kB       1.87606     1.93806   -16.84124     0.09763    -0.12926     0.18192
  largest force 81.9 meV/Å
point 7
DAV:  13    -0.448065063384E+03   -0.18828E-05   -0.25252E-06  2624   0.273E-02
   1 F= -.44806506E+03 E0= -.44806506E+03  d E =-.513779E-22
  in kB       1.01487     1.06466   -17.91766     0.08485    -0.07667     0.07103
  largest force 27.3 meV/Å
point 8
DAV:  19    -0.448052705944E+03    0.38330E-07   -0.55714E-06  2848   0.288E-02
   1 F= -.44805271E+03 E0= -.44805271E+03  d E =-.976752E-20
  in kB     -13.66631   -13.22969   -31.50102     0.00217     0.29134    -0.53995
  largest force 152.8 meV/Å
point 9
DAV:  38    -0.448069047213E+03   -0.30550E-06   -0.25386E-06  2744   0.256E-02
   1 F= -.44806905E+03 E0= -.44806905E+03  d E =-.641229E-22
  in kB      -7.55284    -7.55706   -26.73033     0.03360    -0.15100     0.19339
  largest force 60.5 meV/Å
point 10
DAV:  15    -0.448065932908E+03    0.13552E-05   -0.33194E-06  2432   0.348E-02
   1 F= -.44806593E+03 E0= -.44806593E+03  d E =-.553007E-22
  in kB       1.00686     0.98768   -18.13141     0.10479    -0.07204     0.07420
  largest force 26.6 meV/Å
point 11
DAV:  11    -0.448066386124E+03    0.89161E-06   -0.95243E-06  3408   0.387E-02
   1 F= -.44806639E+03 E0= -.44806639E+03  d E =-.409293E-22
  in kB       1.73659     1.68226   -17.43728     0.08973    -0.09953     0.06538
  largest force 21.7 meV/Å
point 12
DAV:  15    -0.448066939738E+03   -0.13159E-05   -0.29227E-06  2264   0.333E-02
   1 F= -.44806694E+03 E0= -.44806694E+03  d E =-.286581E-22
  in kB       2.67758     2.61049   -16.55158     0.05344    -0.15667     0.05586
  largest force 32.7 meV/Å
point 13
DAV:  21    -0.448067622097E+03    0.75318E-06   -0.31568E-06  2240   0.247E-02
   1 F= -.44806762E+03 E0= -.44806762E+03  d E =-.166622E-22
  in kB       2.71362     2.59550   -16.33514     0.01783    -0.21956     0.06327
  largest force 30.5 meV/Å
point 14
DAV:  13    -0.448066322116E+03   -0.16272E-05   -0.18030E-06  2624   0.228E-02
   1 F= -.44806632E+03 E0= -.44806632E+03  d E =-.513736E-22
  in kB      -2.61767    -2.58874   -19.79834     0.23019    -0.12306     0.14134
  largest force 101.5 meV/Å
point 15
DAV:  13    -0.448069035466E+03    0.24076E-05   -0.13283E-05  4000   0.133E-01
   1 F= -.44806904E+03 E0= -.44806904E+03  d E =-.207115E-22
  in kB       0.75746     0.80544   -17.71308     0.02281    -0.12227     0.10128
  largest force 18.3 meV/Å
```

The last point's cell, positions and forces are:

```
  volume of cell :      642.55
      direct lattice vectors                 reciprocal lattice vectors
     6.402985370  0.029189538  0.009634324     0.156240725 -0.015177715  0.003731703
     0.950005797  9.781253319  0.007362783    -0.000415608  0.102302147 -0.033735697
     0.083704955  3.385824126 10.266344547    -0.000146324 -0.000059125  0.097426346

 POSITION                                       TOTAL-FORCE (eV/Angst)
 -----------------------------------------------------------------------------------
      5.71963      6.91841      3.30319        -0.004659     -0.001938      0.005259
      3.17668      8.07786      8.40153         0.001844     -0.003997     -0.000764
      2.81559      6.98740      5.16403         0.004930      0.000870      0.005036
      1.63814      6.03684      7.45388         0.000286      0.001846     -0.000118
      5.96980      5.34204      1.15993        -0.005754     -0.006832     -0.005773
      6.06058      7.71805      8.91022         0.001685     -0.003470     -0.000312
      4.16895      4.48280      3.40597        -0.002700     -0.002405      0.005866
      1.63581      3.78068      0.42351         0.001016      0.006208      0.003992
      2.73478      2.19014      2.75770         0.003350     -0.000283      0.002587
      2.81580      4.46361     10.02324        -0.001462     -0.001692      0.003374
      4.82615      0.74562      1.68032        -0.000559      0.001363     -0.006107
      6.20914      3.02694      2.41148        -0.006175      0.003419     -0.002105
      6.19602     10.36901      7.49619        -0.000551      0.002006      0.008735
      3.29214      5.80246      1.16326        -0.002151     -0.001399     -0.001530
      4.11253      3.29599      0.53280        -0.001140     -0.000371      0.000917
      1.99793     12.37236      9.24297        -0.001801      0.010492     -0.006997
      3.91585      8.55893      0.91557        -0.001459      0.004839     -0.003592
      3.80380      9.60278      6.11988         0.011415     -0.004520     -0.001183
      6.34972      5.23854      9.76188        -0.000022      0.000284      0.001598
      4.07011     10.41619      9.17947         0.005989      0.004339      0.001991
      1.58763      4.90516      3.11073        -0.002690     -0.000445     -0.000865
      5.45251      7.53496      6.38532         0.008390      0.003250     -0.007376
      5.80737     12.69502      9.16497         0.001260     -0.002328      0.000393
      4.61990      1.83979      4.82571        -0.000807      0.003051     -0.002317
      3.27203      2.52907      7.21793        -0.002323     -0.003903     -0.002206
      4.37746      5.34621      7.76207         0.000881      0.001995     -0.002161
      6.64009      8.07476      1.03734        -0.002396      0.007289     -0.002027
      6.86241      9.26246      4.04627        -0.014210      0.002648     -0.011225
      6.58421      5.08553      5.37388        -0.003883     -0.000816      0.003487
      3.96002      9.42097      3.52835         0.002769     -0.002091     -0.001484
      0.93375      1.73410      4.76947         0.000332     -0.009799     -0.006623
      1.87579     10.17093      1.78558        -0.000944      0.001963     -0.002137
      2.93506      3.97964      2.00426         0.000777      0.000781      0.000066
      6.04588      3.52487      0.48133        -0.001232      0.003771      0.004752
      3.83804     10.34483      1.72359        -0.000050     -0.001003     -0.002041
      3.89455     12.40543      9.19138        -0.001172     -0.001124     -0.001793
      7.04767      9.84305      0.24407        -0.000626     -0.000535     -0.000518
      6.01526      1.30444      3.31081         0.007275     -0.007865      0.006305
      2.97201      6.19901      9.04819         0.000903      0.000536     -0.000881
      4.85254      8.95728      7.81283         0.001967     -0.000572     -0.005472
      4.93828      6.98573      1.47853         0.004536     -0.000718      0.002398
      3.72224     11.06089      4.73161        -0.002475      0.001191     -0.001268
      6.16657      5.97231      7.70992         0.000120     -0.002279      0.002657
      6.03280      4.89864      3.42159        -0.002373      0.003290     -0.003456
      4.53621      7.69719      4.60372         0.004286      0.006871      0.003589
      5.39516      2.59529      6.95311         0.001466     -0.005712      0.012280
      2.10569      9.44144      9.65890        -0.007603      0.001881      0.000644
      2.39261      4.96686      5.71148        -0.001013      0.000826     -0.004896
      1.32135      7.60644      2.96777         0.007243      0.002078      0.007768
      1.84899      8.15190      6.63754        -0.000489     -0.010991      0.003527
 -----------------------------------------------------------------------------------
    total drift:                                0.013959     -0.017073     -0.025954
```

The levels, in eV, are:

```
on the mesh  k = 0.3333 0.0000 0.0000  highest filled 2.4848  lowest empty 5.9233
on the mesh  k = 0.3333 0.5000 0.0000  highest filled 2.4766  lowest empty 5.7831
```

The gap is 5.7831 − 2.4848 = 3.2983 eV.

Step 2:

```
point 1
DAV:  15    -0.447599896272E+03   -0.17684E-05   -0.58033E-06  3136   0.342E-02
   1 F= -.44759990E+03 E0= -.44759990E+03  d E =-.109357E-13
  in kB       3.66817     3.66627   -36.60526     0.06762    -0.26571     0.45105
  largest force 57.8 meV/Å
point 2
DAV:  18    -0.447616429830E+03    0.15940E-06   -0.19213E-06  2624   0.204E-02
   1 F= -.44761643E+03 E0= -.44761643E+03  d E =-.146653E-22
  in kB      -2.31686    -1.88638   -42.97898    -0.12923    -0.03973     0.21204
  largest force 40.9 meV/Å
point 3
DAV:  16    -0.447616948525E+03   -0.30275E-06   -0.28226E-06  2480   0.253E-02
   1 F= -.44761695E+03 E0= -.44761695E+03  d E =-.237876E-16
  in kB      -0.80057    -0.76049   -41.49192     0.06307    -0.09143     0.09814
  largest force 17.4 meV/Å
point 4
DAV:  15    -0.447614647745E+03   -0.11039E-05   -0.21783E-06  2432   0.317E-02
   1 F= -.44761465E+03 E0= -.44761465E+03  d E =-.516411E-14
  in kB       1.21680     1.29029   -40.36643     0.04263    -0.10614     0.09140
  largest force 13.6 meV/Å
point 5
DAV:  12    -0.447613815254E+03    0.41140E-06   -0.73107E-06  3232   0.289E-02
   1 F= -.44761382E+03 E0= -.44761382E+03  d E =-.103464E-12
  in kB       0.94284     0.99740   -40.93217     0.00430    -0.11070     0.08496
  largest force 12.7 meV/Å
point 6
DAV:  13    -0.447615201970E+03   -0.29281E-06   -0.16877E-06  2432   0.240E-02
   1 F= -.44761520E+03 E0= -.44761520E+03  d E =-.244913E-11
  in kB       1.05890     1.12146   -40.56012     0.03075    -0.10855     0.07629
  largest force 12.9 meV/Å
point 7
DAV:  21    -0.447574741206E+03   -0.43817E-06   -0.16951E-06  2624   0.222E-02
   1 F= -.44757474E+03 E0= -.44757474E+03  d E =-.932736E-29
  in kB     -12.70270   -12.73341   -49.65419     0.27077    -0.02737     0.01983
  largest force 127.5 meV/Å
point 8
DAV:  20    -0.447615759319E+03    0.21516E-05   -0.71535E-06  2928   0.353E-02
   1 F= -.44761576E+03 E0= -.44761576E+03  d E =-.288125E-30
  in kB       0.70002     0.74853   -40.55694     0.06278    -0.11381     0.06757
  largest force 12.9 meV/Å
point 9
DAV:  14    -0.447616085124E+03    0.64628E-06   -0.18361E-06  2392   0.162E-02
   1 F= -.44761609E+03 E0= -.44761609E+03  d E =-.192365E-29
  in kB       0.68233     0.73923   -40.52382     0.04692    -0.11011     0.07272
  largest force 9.2 meV/Å
point 10
DAV:  27    -0.447607127616E+03    0.94862E-06   -0.52575E-06  2744   0.423E-02
   1 F= -.44760713E+03 E0= -.44760713E+03  d E =-.108397E-26
  in kB      -0.56086    -0.10585   -41.14002    -0.27641     0.05506     0.14158
  largest force 89.2 meV/Å
point 11
DAV:  16    -0.447616574661E+03    0.10883E-06   -0.53400E-06  2760   0.418E-02
   1 F= -.44761657E+03 E0= -.44761657E+03  d E =-.403752E-28
  in kB       0.24685     0.34683   -40.92772     0.00592    -0.10496     0.07963
  largest force 8.9 meV/Å
```

The last point's cell, positions and forces are:

```
  volume of cell :      653.59
      direct lattice vectors                 reciprocal lattice vectors
     6.353906335  0.060175252  0.026343628     0.157523383 -0.016191358  0.003245574
     0.990572259  9.645860088  0.043529474    -0.000848094  0.103906500 -0.032793072
     0.126618006  3.374414827 10.688728790    -0.000384781 -0.000383250  0.093682044

 POSITION                                       TOTAL-FORCE (eV/Angst)
 -----------------------------------------------------------------------------------
      5.70234      6.85032      3.50974         0.001754      0.000293      0.000187
      3.17353      8.00141      8.72535         0.000336     -0.003167      0.000353
      2.89160      6.88848      5.47726         0.001945     -0.001423      0.000456
      1.68413      5.92568      7.75946         0.001234     -0.001514     -0.000504
      5.92255      5.33185      1.21788         0.001388      0.001429     -0.007858
      6.05447      7.67845      9.31937         0.002207     -0.000816     -0.000917
      4.14055      4.49201      3.44995        -0.003212      0.005345     -0.001673
      1.62758      3.76024      0.41516        -0.001144     -0.002262     -0.001496
      2.74475      2.20158      2.81529        -0.000308      0.002480      0.001786
      2.87063      4.46672     10.47146        -0.002188      0.000558     -0.000211
      4.80062      0.76663      1.75223        -0.000676      0.001596     -0.000338
      6.16423      3.02426      2.47964        -0.002178      0.001605     -0.001073
      6.18587     10.26949      7.83393         0.001831      0.003540      0.004734
      3.22334      5.80771      1.19891        -0.001716      0.002108     -0.007324
      4.08088      3.31305      0.54163        -0.000407     -0.001952     -0.002541
      2.09951     12.22331      9.77318        -0.004254     -0.000807     -0.000977
      3.97495      8.45466      0.98415        -0.003000     -0.002330      0.002416
      3.90308      9.48064      6.30328        -0.000003      0.000387      0.000843
      6.36319      5.22994     10.22979        -0.000251     -0.001750     -0.002029
      4.09397     10.29840      9.56483        -0.004592      0.000679     -0.002227
      1.57203      4.87562      3.15480        -0.000168      0.002859     -0.002472
      5.49289      7.43301      6.73008         0.002887     -0.001072      0.001588
      5.90969     12.51715      9.63246        -0.000919     -0.000920      0.001809
      4.59073      1.92691      5.01622         0.001577      0.004553      0.001411
      3.26161      2.61789      7.67567         0.002081      0.003446      0.000970
      4.42913      5.27237      8.18496         0.000730     -0.001915     -0.000788
      6.68274      7.96377      1.22461        -0.000144     -0.000641      0.002124
      6.79555      9.19719      4.23331        -0.000058     -0.000536      0.002193
      6.63090      5.01468      5.52865         0.002711     -0.004895      0.001924
      3.98910      9.29895      3.65782        -0.000985      0.001883      0.001815
      0.96438      1.73836      4.84959         0.002754     -0.000252     -0.000036
      1.92044     10.03462      1.89375        -0.000579      0.001362     -0.000219
      2.91667      3.97925      2.03327         0.000056      0.000361      0.000285
      6.00157      3.53459      0.52836        -0.000158      0.000045      0.000384
      3.86308     10.22519      1.82354        -0.000227      0.000489      0.000519
      3.98874     12.27487      9.69245        -0.000280     -0.000784      0.000210
      7.05038      9.71515      0.36203         0.000004     -0.000160     -0.000001
      5.95693      1.34873      3.44490        -0.000003      0.001351     -0.001276
      2.99871      6.14806      9.41939        -0.000963     -0.000831      0.000408
      4.84222      8.86904      8.13162         0.002762      0.002383      0.000958
      4.90270      6.90589      1.70353        -0.000013     -0.000678      0.002497
      3.78680     10.91852      4.84408        -0.003734      0.002465      0.006695
      6.19789      5.94626      8.18655        -0.000124     -0.005547      0.000216
      6.01102      4.82293      3.60543         0.001223      0.002465      0.000018
      4.59661      7.63111      4.89736         0.002187     -0.000483     -0.004055
      5.34018      2.64629      7.33513         0.001595     -0.000897      0.000513
      2.12841      9.37477     10.05049        -0.002982     -0.000197     -0.000458
      2.42160      4.88749      5.98355         0.004851      0.000239     -0.002977
      1.35228      7.50117      3.14867         0.001376     -0.000573     -0.000051
      1.89642      8.05684      6.91701        -0.002224     -0.007513      0.004190
 -----------------------------------------------------------------------------------
    total drift:                               -0.003016     -0.005671      0.008330
```

The levels, in eV, are:

```
on the mesh  k = 0.3333 0.0000 0.0000  highest filled 2.2771  lowest empty 5.7030
on the mesh  k = 0.0000 0.0000 0.5000  highest filled 2.2588  lowest empty 5.5322
```

The gap is 5.5322 − 2.2771 = 3.2551 eV.

Step 3:

```
point 1
DAV:  18    -0.446817364853E+03   -0.23358E-05   -0.25418E-06  2832   0.218E-02
   1 F= -.44681736E+03 E0= -.44681736E+03  d E =-.495182E-13
  in kB       1.64055     0.52231   -45.27592    -0.20455    -0.32380     0.47836
  largest force 164.6 meV/Å
point 2
DAV:  17    -0.446865300194E+03    0.24327E-05   -0.11614E-05  3736   0.595E-02
   1 F= -.44686530E+03 E0= -.44686530E+03  d E =-.155322E-19
  in kB       0.49711     0.66627   -45.27703    -0.11438    -0.54667     0.04923
  largest force 69.2 meV/Å
point 3
DAV:  15    -0.446877152514E+03   -0.13761E-05   -0.12034E-05  3720   0.965E-02
   1 F= -.44687715E+03 E0= -.44687715E+03  d E =-.409490E-15
  in kB       0.90871     1.07713   -45.92581    -0.12405    -0.20277     0.14441
  largest force 42.8 meV/Å
point 4
DAV:  12    -0.446876743033E+03   -0.37478E-06   -0.11242E-05  3560   0.515E-02
   1 F= -.44687674E+03 E0= -.44687674E+03  d E =-.298820E-32
  in kB       0.36952     0.48165   -46.03968     0.01533    -0.06622     0.04695
  largest force 20.3 meV/Å
point 5
DAV:  12    -0.446878255770E+03   -0.40821E-06   -0.10489E-05  3552   0.282E-02
   1 F= -.44687826E+03 E0= -.44687826E+03  d E =-.619521E-28
  in kB       0.72457     0.65274   -46.20362    -0.00440    -0.00043     0.09390
  largest force 19.2 meV/Å
point 6
DAV:  15    -0.446880031134E+03    0.49757E-06   -0.44120E-06  2512   0.279E-02
   1 F= -.44688003E+03 E0= -.44688003E+03  d E =-.476275E-23
  in kB       0.34705     0.45065   -46.76596     0.06529    -0.01031     0.10837
  largest force 18.8 meV/Å
point 7
DAV:  19    -0.446841666771E+03   -0.63117E-06   -0.41188E-06  2672   0.340E-02
   1 F= -.44684167E+03 E0= -.44684167E+03  d E =-.162755E-12
  in kB      -1.43579    -0.46907   -51.24705     0.46034    -0.36869     0.41746
  largest force 229.1 meV/Å
point 8
DAV:  47    -0.446880975486E+03    0.18405E-05   -0.17586E-06  2240   0.217E-02
   1 F= -.44688098E+03 E0= -.44688098E+03  d E =-.300769E-22
  in kB       0.28903     0.68881   -47.93180     0.12231    -0.05489     0.04372
  largest force 34.7 meV/Å
point 9
DAV:  10    -0.446881750659E+03    0.15147E-05   -0.96656E-06  3848   0.681E-02
   1 F= -.44688175E+03 E0= -.44688175E+03  d E =-.966504E-22
  in kB       0.47685     0.69245   -47.55534     0.06687    -0.01079     0.10158
  largest force 22.8 meV/Å
point 10
DAV:  29    -0.446864300444E+03   -0.20979E-05   -0.18691E-06  2408   0.207E-02
   1 F= -.44686430E+03 E0= -.44686430E+03  d E =-.606426E-24
  in kB       1.67143     0.66728   -44.87209    -0.16633     0.22697     0.52383
  largest force 71.8 meV/Å
point 11
DAV:  15    -0.446880548633E+03    0.24422E-05   -0.73229E-06  3192   0.518E-02
   1 F= -.44688055E+03 E0= -.44688055E+03  d E =-.197210E-21
  in kB       4.44427     4.43640   -43.01052     0.00929     0.04428     0.11297
  largest force 21.9 meV/Å
point 12
DAV:  12    -0.446882832043E+03   -0.18279E-06   -0.24855E-06  2624   0.235E-02
   1 F= -.44688283E+03 E0= -.44688283E+03  d E =-.113392E-23
  in kB      -1.61008    -1.90563   -48.22775    -0.02935     0.14797     0.13259
  largest force 33.7 meV/Å
point 13
DAV:  19    -0.446881738819E+03   -0.45003E-06   -0.95424E-06  3768   0.259E-02
   1 F= -.44688174E+03 E0= -.44688174E+03  d E =-.252940E-21
  in kB       3.44400     3.39512   -43.54827     0.02191     0.03352     0.10320
  largest force 15.6 meV/Å
point 14
DAV:  12    -0.446882887764E+03   -0.24011E-05   -0.20502E-06  2408   0.237E-02
   1 F= -.44688289E+03 E0= -.44688289E+03  d E =-.347590E-21
  in kB      -1.65144    -1.60495   -48.08127    -0.07452    -0.04613     0.14852
  largest force 15.9 meV/Å
point 15
DAV:  12    -0.446883016357E+03   -0.71694E-06   -0.23154E-06  2576   0.281E-02
   1 F= -.44688302E+03 E0= -.44688302E+03  d E =-.232207E-21
  in kB      -0.51548    -0.44350   -47.69105     0.01177     0.03251     0.11458
  largest force 9.8 meV/Å
point 16
DAV:  16    -0.446880637471E+03    0.22661E-05   -0.22614E-06  2432   0.210E-02
   1 F= -.44688064E+03 E0= -.44688064E+03  d E =-.604073E-22
  in kB       1.09281     1.30421   -47.31555     0.12714     0.09448     0.02091
  largest force 23.0 meV/Å
point 17
DAV:  12    -0.446882293371E+03   -0.55265E-06   -0.46421E-06  2824   0.484E-02
   1 F= -.44688229E+03 E0= -.44688229E+03  d E =-.100216E-21
  in kB       0.51517     0.67545   -47.10591     0.04880     0.03107     0.05885
  largest force 10.3 meV/Å
```

The last point's cell, positions and forces are:

```
  volume of cell :      663.82
      direct lattice vectors                 reciprocal lattice vectors
     6.347188366  0.136543393  0.051803055     0.157925392 -0.018564809  0.002947522
     1.106301198  9.452103870  0.259016045    -0.002024634  0.106961437 -0.033861826
     0.208017852  3.545884461 11.188166205    -0.000684349 -0.002390295  0.090150436

 POSITION                                       TOTAL-FORCE (eV/Angst)
 -----------------------------------------------------------------------------------
      5.80310      6.72219      3.84586         0.002240     -0.002278      0.003094
      3.24500      8.08798      9.17464        -0.002125      0.001779     -0.002009
      3.14912      6.89933      6.01548        -0.000096     -0.002277     -0.000532
      1.81670      5.93667      8.21400         0.001855     -0.002390     -0.000825
      5.89735      5.41934      1.12492         0.001666      0.001426     -0.005288
      6.14769      7.83608      9.82406         0.002810      0.002854     -0.001551
      4.19660      4.70830      3.32003         0.003860     -0.000106     -0.000625
      1.61621      3.71941      0.41727        -0.002049      0.003171     -0.002202
      2.77788      2.24545      2.86166        -0.007175      0.002242     -0.000842
      3.00500      4.64002     11.06468        -0.002926     -0.001471      0.002223
      4.82680      0.80017      1.86865        -0.002457      0.004416      0.001321
      6.13318      3.09548      2.57481         0.005896      0.000729     -0.003279
      6.27449     10.38676      8.42647         0.002533     -0.003819     -0.008584
      3.07770      5.80592      1.25461        -0.002919      0.009384     -0.000361
      4.07498      3.35165      0.55751        -0.000209     -0.001597     -0.000746
      2.31129     12.23666     10.58767        -0.003762     -0.003867      0.002082
      4.15607      8.26168      1.33298         0.001335     -0.000800      0.004632
      3.98715      9.65590      6.82093         0.001863     -0.001557     -0.007341
      6.44823      5.43191     10.82319         0.000997     -0.000750     -0.003073
      4.18668     10.33310     10.15573         0.003062     -0.006313      0.001963
      1.53447      4.78636      3.20412         0.000618      0.000786      0.007091
      5.64512      7.56138      7.19091         0.000141     -0.004437      0.001018
      6.14767     12.45638     10.49465         0.004122     -0.002869     -0.001256
      4.62315      2.15010      4.93756         0.001838      0.009446     -0.001520
      3.36275      3.02680      8.35297        -0.001976     -0.000995     -0.000121
      4.60795      5.39906      8.74076        -0.001431     -0.004711     -0.001620
      6.94527      7.83064      1.60484        -0.007670     -0.003302      0.003218
      6.87866      9.06075      4.59551         0.002446     -0.001797      0.006989
      6.77645      5.01026      5.81495         0.000280     -0.008471      0.005833
      4.13693      9.19360      4.08126         0.000300      0.000308     -0.004039
      1.00789      1.83800      4.88737        -0.002010      0.009592      0.001534
      2.08323      9.86240      2.23279        -0.003336     -0.003101      0.003038
      2.88699      3.97270      2.03858         0.000442     -0.001276     -0.001346
      5.98740      3.58387      0.60108         0.000730     -0.001103     -0.000273
      4.01957     10.02692      2.18685        -0.000412     -0.000303     -0.000235
      4.19877     12.24689     10.56506         0.000894      0.000710     -0.001227
      7.20344      9.58213      0.74943         0.000293      0.000430     -0.001364
      5.97517      1.40160      3.57795        -0.000060     -0.001583     -0.000228
      3.10662      6.26422      9.91987         0.000389     -0.001046      0.001804
      4.91416      8.98733      8.62446        -0.000836     -0.000389      0.000006
      4.81289      6.60048      2.15576        -0.006882      0.001028     -0.001261
      3.96479     10.88952      5.16977        -0.001169      0.000374      0.005123
      6.35288      6.15975      8.73750        -0.000376      0.000835      0.001934
      6.06126      4.66269      3.96684         0.000421      0.005446     -0.000015
      4.81994      7.56696      5.29297         0.002930      0.000225     -0.001296
      5.44097      2.99426      8.09331         0.003743      0.006610     -0.001376
      2.17015      9.46916     10.55174        -0.001418      0.000071      0.002036
      2.55265      4.93550      6.48039         0.000154      0.000054     -0.002046
      1.45329      7.26081      3.44811         0.004576     -0.002193      0.001468
      2.08265      8.16510      7.29889        -0.001140      0.002884      0.000078
 -----------------------------------------------------------------------------------
    total drift:                               -0.026680      0.014422     -0.026399
```

The levels, in eV, are:

```
on the mesh  k = 0.3333 0.0000 0.0000  highest filled 2.0797  lowest empty 5.2635
on the mesh  k = 0.3333 0.5000 0.0000  highest filled 2.0605  lowest empty 5.2492
```

The gap is 5.2492 − 2.0797 = 3.1695 eV.

Step 4:

```
point 1
DAV:  14    -0.445697278567E+03   -0.20280E-05   -0.36560E-06  2856   0.396E-02
   1 F= -.44569728E+03 E0= -.44569728E+03  d E =-.404507E-12
  in kB     -22.74295   -21.40207   -97.95465     0.94234     1.77550     0.88616
  largest force 612.8 meV/Å
point 2
DAV:  16    -0.445955829087E+03   -0.46619E-06   -0.24536E-05  4792   0.434E-02
   1 F= -.44595583E+03 E0= -.44595583E+03  d E =-.255880E-27
  in kB      -2.03742    -3.16916   -72.37211     0.42998     1.51799     0.17260
  largest force 111.9 meV/Å
point 3
DAV:  81    -0.445998369386E+03   -0.20929E-05   -0.59519E-06  2720   0.291E-02
   1 F= -.44599837E+03 E0= -.44599837E+03  d E =-.330520E-21
  in kB       1.11860    -0.20560   -62.42948     0.27771     0.01245     0.30000
  largest force 217.1 meV/Å
point 4
DAV:  17    -0.445977467172E+03    0.89896E-06   -0.15234E-05  4440   0.832E-02
   1 F= -.44597747E+03 E0= -.44597747E+03  d E =-.362070E-24
  in kB       2.92462     2.15177   -57.31861    -0.42306    -0.70507     0.21125
  largest force 256.6 meV/Å
point 5
DAV:  16    -0.446009595343E+03   -0.15053E-05   -0.57988E-06  3224   0.489E-02
   1 F= -.44600960E+03 E0= -.44600960E+03  d E =-.564382E-24
  in kB       1.51872     0.72130   -62.50664     0.13747     0.20928     0.10591
  largest force 58.1 meV/Å
point 6
DAV:  22    -0.446013894957E+03   -0.11756E-05   -0.31629E-06  2432   0.210E-02
   1 F= -.44601389E+03 E0= -.44601389E+03  d E =-.155224E-20
  in kB       3.30966     2.71964   -59.11541     0.05984    -0.50008     0.24533
  largest force 65.2 meV/Å
point 7
DAV:  12    -0.446015769567E+03   -0.15694E-05   -0.88280E-06  3648   0.395E-02
   1 F= -.44601577E+03 E0= -.44601577E+03  d E =-.126508E-19
  in kB      -0.62298    -0.37585   -61.38628     0.02451    -0.85044     0.08766
  largest force 45.2 meV/Å
point 8
DAV:  12    -0.446017893441E+03   -0.95225E-06   -0.54109E-06  3000   0.290E-02
   1 F= -.44601789E+03 E0= -.44601789E+03  d E =-.541387E-20
  in kB      -1.60906    -1.49390   -61.78186     0.04696    -0.70913     0.00277
  largest force 15.1 meV/Å
point 9
DAV:  13    -0.446015861588E+03   -0.24574E-05   -0.19400E-05  5376   0.594E-02
   1 F= -.44601586E+03 E0= -.44601586E+03  d E =-.237831E-22
  in kB       1.26975     1.32025   -59.42164    -0.05274    -0.42858    -0.09732
  largest force 60.0 meV/Å
point 10
DAV:  13    -0.446016913479E+03    0.93282E-06   -0.10209E-05  3752   0.608E-02
   1 F= -.44601691E+03 E0= -.44601691E+03  d E =-.242285E-18
  in kB       1.09125     1.01549   -58.96981     0.07236    -0.61271     0.07087
  largest force 31.4 meV/Å
point 11
DAV:  17    -0.446016513542E+03    0.19340E-06   -0.52254E-06  3016   0.520E-02
   1 F= -.44601651E+03 E0= -.44601651E+03  d E =-.205888E-13
  in kB       0.64861     0.41050   -57.30340    -0.00915    -1.00811     0.29112
  largest force 78.5 meV/Å
point 12
DAV:  17    -0.446010704024E+03   -0.42047E-06   -0.16445E-05  4144   0.382E-02
   1 F= -.44601070E+03 E0= -.44601070E+03  d E =-.537872E-26
  in kB       1.80426     0.60220   -51.95659    -0.19535    -1.98357     0.98191
  largest force 197.9 meV/Å
point 13
DAV:  14    -0.446024193467E+03   -0.17895E-05   -0.17341E-05  4640   0.499E-02
   1 F= -.44602419E+03 E0= -.44602419E+03  d E =-.290742E-25
  in kB       1.40176    -0.10980   -51.03869    -0.10885    -1.66229     0.69917
  largest force 149.0 meV/Å
point 14
DAV:  24    -0.446055207536E+03    0.18054E-05   -0.64222E-06  2984   0.226E-02
   1 F= -.44605521E+03 E0= -.44605521E+03  d E =-.152792E-12
  in kB      -0.01281    -3.21134   -47.62215     0.24816    -1.08497     0.58102
  largest force 179.4 meV/Å
point 15
DAV:  18    -0.446078937057E+03   -0.23310E-05   -0.10323E-05  3856   0.427E-02
   1 F= -.44607894E+03 E0= -.44607894E+03  d E =-.468363E-22
  in kB      -0.70278    -1.72788   -44.65715     1.08115     0.74224     0.43998
  largest force 292.7 meV/Å
point 16
DAV:  20    -0.446106997321E+03   -0.23045E-05   -0.16237E-05  3640   0.580E-02
   1 F= -.44610700E+03 E0= -.44610700E+03  d E =-.114422E-26
  in kB       2.88903     1.46020   -36.26726     1.04578    -0.16754     0.50739
  largest force 332.7 meV/Å
point 17
DAV:  17    -0.445875156025E+03   -0.19321E-05   -0.54283E-06  3096   0.392E-02
   1 F= -.44587516E+03 E0= -.44587516E+03  d E =-.101016E-22
  in kB       6.01643     6.08573   -33.77187    -3.71666    -0.79302    -3.81076
  largest force 737.4 meV/Å
point 18
DAV:  15    -0.446155646193E+03    0.21388E-05   -0.20053E-05  4088   0.824E-02
   1 F= -.44615565E+03 E0= -.44615565E+03  d E =-.284791E-25
  in kB       1.46024     1.71468   -37.73824     1.11632    -0.34810    -0.48383
  largest force 193.8 meV/Å
```

The last point's cell, positions and forces are:

```
  volume of cell :      659.01
      direct lattice vectors                 reciprocal lattice vectors
     6.407511888  0.188871744  0.221367955     0.156695143 -0.021042401 -0.000233445
     1.208075975  8.988219056  0.710774711    -0.002079060  0.114502863 -0.037515618
     0.537847969  3.874303720 11.795104861    -0.002815536 -0.006505040  0.087046011

 POSITION                                       TOTAL-FORCE (eV/Angst)
 -----------------------------------------------------------------------------------
      6.03210      6.17642      4.71208        -0.026553     -0.043791      0.008596
      3.53972      8.21187      9.79459        -0.001354      0.007220     -0.008204
      3.59863      6.91110      6.77809         0.002519     -0.005011      0.046163
      2.20902      5.98941      8.93975         0.011482     -0.002296      0.018794
      5.98032      5.43455      1.20731         0.018193      0.010750      0.026482
      6.55216      8.04947     10.60288         0.004943     -0.000139     -0.020882
      4.20101      4.75563      3.31202        -0.082891     -0.011576      0.011474
      1.60652      3.57200      0.38212         0.006134      0.015892     -0.008314
      2.84400      2.30855      3.00341        -0.017073     -0.001320     -0.020851
      3.38712      4.87648     11.93391         0.015544     -0.000016      0.000153
      4.86953      0.80959      2.13285        -0.015931      0.005736     -0.020821
      6.19107      3.08436      2.72239        -0.005157      0.029737      0.031615
      6.45491     10.48594      9.00033        -0.003001      0.052718     -0.024953
      2.68407      5.70913      1.27414         0.033829      0.035749     -0.011793
      4.10056      3.33329      0.67195         0.001068      0.013154     -0.018055
      2.81913     12.02186     11.94452         0.007404      0.015374     -0.008953
      4.31754      7.75510      2.13346        -0.002296     -0.003164     -0.014577
      4.19315      9.80956      7.42504        -0.004828      0.027001     -0.019123
      6.85026      5.68096     11.71596         0.002350      0.002959     -0.013112
      4.59273     10.23005     11.05095        -0.022441     -0.000009      0.004254
      1.50415      4.57575      3.38844         0.033784      0.001523      0.006890
      6.02163      7.63819      7.98958         0.011607     -0.014520      0.006246
      6.66764     12.17259     11.96565         0.021740      0.020790     -0.088600
      4.79158      2.60848      4.97707        -0.111054     -0.078641      0.009662
      3.79950      3.50724      9.38833        -0.019366     -0.008267     -0.005988
      5.04717      5.66099      9.65855         0.005574      0.003982     -0.020123
      7.13899      7.42883      2.60478        -0.055173     -0.027597      0.012957
      6.88289      8.72803      5.42961         0.011614     -0.007706      0.006272
      1.19754      4.91417      6.32225         0.163698      0.089252      0.053063
      4.28695      8.98583      4.79645        -0.009301     -0.002403     -0.002044
      0.95764      2.26343      4.87348         0.023285     -0.037272      0.066277
      2.21214      9.39497      2.89716        -0.010342      0.028022      0.001929
      2.88919      3.98411      2.06536        -0.006147     -0.001876      0.018435
      6.01180      3.55851      0.78472        -0.005836     -0.000392     -0.009142
      4.15735      9.57366      2.85236        -0.015682     -0.009577      0.035817
      4.70836     11.96895     11.96996        -0.000919     -0.034204      0.004090
      7.39624      9.09199      1.56770        -0.006543     -0.020664      0.012633
      6.04572      1.40548      3.75316        -0.028449     -0.045087     -0.042249
      3.39955      6.41092     10.64274         0.001616      0.023861      0.042537
      5.23708      9.03565      9.35280         0.017250     -0.012812      0.002975
      5.38199      6.25604      2.83272         0.022918      0.068347     -0.011184
      2.91841      1.80625      5.00288         0.043367      0.005010      0.008700
      6.81053      6.35351      9.59051         0.018113     -0.000241      0.003834
      6.18723      4.17154      4.64904        -0.023633     -0.010250     -0.150740
      5.26071      7.49202      6.01217        -0.001198     -0.025996     -0.024251
      5.86102      3.33511      9.07740        -0.007699     -0.061740      0.073592
      2.46690      9.62841     11.14256         0.049614      0.026779      0.041698
      3.09203      4.96145      7.30524        -0.038754      0.022135     -0.019068
      1.67826      6.60417      4.23693        -0.009657     -0.053286      0.006592
      2.43961      8.21610      7.90583         0.003634      0.013860      0.001296
 -----------------------------------------------------------------------------------
    total drift:                               -0.025427     -0.016259     -0.021048
```

The levels, in eV, are:

```
on the mesh  k = 0.0000 0.0000 0.0000  highest filled 2.2150  lowest empty 5.1714
on the mesh  k = 0.0000 0.0000 0.5000  highest filled 2.2135  lowest empty 5.0139
```

The gap is 5.0139 − 2.2150 = 2.7989 eV.

The table follows the longest of each kind of bond that the unstrained crystal has, which are the contacts within 1.2 times an atom's nearest distance and under 1 Å longer than the sum of the covalent radii, or else under 1.1 times that sum, counting only a cation's distances to anions. Together, the steps are:

| strain (%) | stress (GPa) | energy (meV/atom) | volume (Å³/atom) | space group | gap on the mesh (eV) | longest Mg–F (Å) | longest Sn–F (Å) | longest Sn–O (Å) | longest Zn–F (Å) | longest Zn–O (Å) |
| --- | --- | --- | --- | --- | --- | --- | --- | --- | --- | --- |
| 0.00 | -0.328 | 0.00 | 12.647 | P1 | 3.238 | 2.054 | 2.457 | 2.241 | 2.322 | 2.044 |
| 4.00 | 1.480 | 2.45 | 12.851 | P1 | 3.298 | 2.056 | 2.527 | 2.277 | 2.737 | 2.085 |
| 8.16 | 3.806 | 11.50 | 13.072 | P1 | 3.255 | 2.080 | 2.541 | 2.301 | 2.978 | 2.129 |
| 12.48 | 4.428 | 26.19 | 13.276 | P1 | 3.170 | 2.119 | 3.368 | 2.424 | 3.301 | 2.164 |
| 17.13 | 3.490 | 40.72 | 13.180 | P1 | 2.799 | 2.156 | 4.299 | 2.466 | 3.816 | 2.120 |

At step 4 the atoms were still moving when the relaxation stopped, with a force of 194 meV/Å, so that row is no relaxed state. In the relaxed steps the other five stresses stay within 0.031 GPa of the unstrained cell's. The first step's rise in stress over its strain is 45.2 GPa, where the elastic tensor, calculated separately, gives 52.8 for a very small one. The work of a step is the mean of stress times volume at its two ends, times its logarithmic strain, summed over the components. Up to step 3 that comes to 25.3 meV per atom, against a rise in energy of 26.2.

The stress was at its highest in the last relaxed step, and the next step did not settle, so that stress, 4.43 GPa at a strain of 12.5%, is only a lower bound on this path's strength. By the last relaxed step a new bond has formed, Zn–F, from 3.48 Å at rest to 2.31, so the structure is rearranging and not only stretching. A contact that was no bond at rest counts as a new one once it comes from beyond 1.25 to within 1.15 times its atom's nearest distance at rest, or from beyond 1.5 to within 1.2, if it is then under 1 Å longer than the sum of the covalent radii.

### The shear on (0 0 −1) along [1 0 0]

In Cartesian axes the plane's normal is (0.00, 0.00, -1.00), and the side that it faces slides along (1.00, 0.00, 0.00). Each step adds a strain of 5.3% to the last cell.

Step 1:

```
point 1
DAV:  36    -0.448022408750E+03    0.42134E-06   -0.87714E-06  3136   0.268E-02
   1 F= -.44802241E+03 E0= -.44802241E+03  d E =-.120760E-28
  in kB       0.40339     0.36322    -0.70093    -0.46478    -0.17453    14.62073
  largest force 94.2 meV/Å
point 2
DAV:  17    -0.448026984078E+03   -0.22024E-05   -0.38659E-06  2776   0.275E-02
   1 F= -.44802698E+03 E0= -.44802698E+03  d E =-.150216E-25
  in kB       0.76359     1.20185     0.54410    -0.08008    -0.07877    15.68009
  largest force 65.0 meV/Å
point 3
DAV:  14    -0.448028832909E+03   -0.15258E-06   -0.13916E-05  4304   0.915E-02
   1 F= -.44802883E+03 E0= -.44802883E+03  d E =-.333610E-21
  in kB       1.57700     1.20088     1.67162     0.16206    -0.09688    15.53105
  largest force 44.2 meV/Å
point 4
DAV:  20    -0.448031804063E+03    0.10985E-05   -0.29199E-06  2432   0.293E-02
   1 F= -.44803180E+03 E0= -.44803180E+03  d E =-.188981E-20
  in kB      -1.65550    -1.56641    -1.82893     0.03102    -0.02854    15.29806
  largest force 15.7 meV/Å
point 5
DAV:  12    -0.448028773571E+03    0.15200E-05   -0.20210E-06  2632   0.299E-02
   1 F= -.44802877E+03 E0= -.44802877E+03  d E =-.197928E-20
  in kB       1.44550     1.55800     1.20751    -0.00186    -0.12034    15.29642
  largest force 9.4 meV/Å
point 6
DAV:  13    -0.448030305779E+03   -0.19500E-05   -0.24641E-06  2464   0.282E-02
   1 F= -.44803031E+03 E0= -.44803031E+03  d E =-.705480E-20
  in kB       0.62101     0.61751     0.43822     0.04746    -0.11430    15.33872
  largest force 5.2 meV/Å
```

The last point's cell, positions and forces are:

```
  volume of cell :      631.19
      direct lattice vectors                 reciprocal lattice vectors
     6.433487774  0.032216512 -0.004635384     0.155520898 -0.015014681  0.012529254
     0.959014986  9.947320842  0.016679062    -0.000529324  0.100639626 -0.035195223
    -0.462341724  3.450680315  9.874064646     0.000073903 -0.000177047  0.101340748

 POSITION                                       TOTAL-FORCE (eV/Angst)
 -----------------------------------------------------------------------------------
      5.58089      7.04330      3.10802        -0.000501     -0.000854     -0.000546
      2.79164      8.25100      8.16627        -0.000160      0.000990      0.000166
      2.52231      7.14391      4.90704         0.001249      0.000610      0.000531
      1.26951      6.23861      7.18798         0.000429      0.000500     -0.001250
      5.95208      5.40899      1.09153        -0.000561     -0.000424      0.000050
      5.67477      7.85704      8.55819        -0.000176     -0.000385      0.001138
      4.07864      4.45801      3.46726        -0.000272     -0.000614     -0.000501
      1.63589      3.87643      0.45786        -0.000327      0.000751     -0.000027
      2.58474      2.20880      2.70515        -0.000180      0.000086     -0.001316
      2.23638      4.54223      9.57543        -0.001032     -0.000172      0.000260
      4.73991      0.76247      1.57680        -0.000719      0.000331     -0.000974
      6.15047      3.08611      2.36986         0.000646      0.000232     -0.000707
      5.84423     10.56795      7.30013        -0.000699      0.001351      0.003817
      3.30365      5.82323      1.23312        -0.000114     -0.000199      0.000051
      4.12211      3.32196      0.58344         0.000740      0.000307      0.001034
      1.42726     12.63255      8.74018        -0.000178      0.000505      0.000603
      3.80591      8.74956      0.87885         0.000265      0.000247      0.000117
      3.40456      9.74710      5.98048         0.000986     -0.001761     -0.000584
      5.83311      5.35811      9.33773        -0.000372      0.000340      0.000345
      3.69955     10.60620      8.96069        -0.000704     -0.000307     -0.000033
      1.46483      4.96906      3.08562         0.000334     -0.000391      0.000283
      5.13735      7.74364      6.08625         0.001781      0.002076      0.000036
      4.26274      3.10071      8.69659        -0.000339      0.000807      0.000375
      4.43451      1.69243      4.61884         0.001383     -0.002055      0.000701
      2.84010      2.38554      6.75174        -0.000271     -0.000842      0.000213
      3.96928      5.58119      7.37110         0.000539      0.002538      0.000809
      6.54917      8.25711      0.83824        -0.001869      0.001010     -0.001693
      6.83679      9.37861      3.83865        -0.000454     -0.003327      0.000756
      6.29090      5.20268      5.24982         0.001094     -0.000221     -0.000538
      3.80568      9.60118      3.45078         0.000838      0.001033     -0.001366
      0.68068      1.76285      4.68927        -0.003311     -0.003003      0.002655
      1.78650     10.37365      1.69940        -0.000223     -0.000150      0.000548
      2.87425      4.01106      2.04477         0.000400      0.000257     -0.000156
      6.07245      3.56326      0.46763         0.000246     -0.000151      0.000404
      3.75344     10.52777      1.67297        -0.000425      0.000868     -0.000657
      3.34202     12.60645      8.75438        -0.000032      0.000882     -0.000708
      6.07336      0.10125      0.14608        -0.000332     -0.000209      0.000123
      5.90211      1.30135      3.16884         0.000155     -0.002172      0.001759
      2.56114      6.33309      8.74235         0.000591      0.000226     -0.000932
      4.48186      9.13553      7.58334        -0.000379      0.000409     -0.000476
      4.90635      7.11971      1.21593         0.000504     -0.000098     -0.000710
      3.48558     11.27241      4.69926        -0.000483      0.001504     -0.000738
      5.80669      6.10916      7.27379         0.000681      0.001072      0.001839
      5.89784      5.02908      3.26516        -0.000929     -0.000201     -0.000353
      4.27611      7.79706      4.30764         0.002832      0.002605     -0.001239
      5.06767      2.60135      6.63116        -0.000381      0.000325     -0.001518
      1.59403      9.52827      9.34981        -0.000005      0.000674      0.000058
      2.15271      5.12075      5.56005        -0.000155     -0.001788     -0.001701
      1.18808      7.69298      2.80209         0.002376     -0.003165      0.000826
      1.50518      8.33445      6.36192        -0.002486     -0.000048     -0.000776
 -----------------------------------------------------------------------------------
    total drift:                                0.001120     -0.016859      0.006676
```

The levels, in eV, are:

```
on the mesh  k = 0.3333 0.0000 0.0000  highest filled 2.7087  lowest empty 6.0895
on the mesh  k = 0.3333 0.5000 0.0000  highest filled 2.6933  lowest empty 5.9408
```

The gap is 5.9408 − 2.7087 = 3.2321 eV.

Step 2:

```
point 1
DAV:  16    -0.447544253473E+03   -0.12604E-05   -0.26015E-06  2816   0.208E-02
   1 F= -.44754425E+03 E0= -.44754425E+03  d E =-.545753E-14
  in kB       1.64280     1.23003     0.72346    -0.09021    -0.01414    29.63700
  largest force 68.2 meV/Å
point 2
DAV:  16    -0.447552287334E+03   -0.23241E-05   -0.49930E-06  2888   0.332E-02
   1 F= -.44755229E+03 E0= -.44755229E+03  d E =-.130819E-22
  in kB       0.75553     0.76411     0.67191     0.01973    -0.12957    30.53761
  largest force 26.4 meV/Å
point 3
DAV:  16    -0.447553155598E+03   -0.62306E-06   -0.30060E-06  2432   0.263E-02
   1 F= -.44755316E+03 E0= -.44755316E+03  d E =-.752684E-15
  in kB       0.38984     0.39582     0.21265    -0.00684     0.05453    30.18010
  largest force 18.3 meV/Å
point 4
DAV:  12    -0.447553749641E+03   -0.27565E-06   -0.32502E-06  2664   0.247E-02
   1 F= -.44755375E+03 E0= -.44755375E+03  d E =-.312064E-11
  in kB      -0.21451    -0.18453    -0.43059     0.01397    -0.04502    30.19651
  largest force 11.2 meV/Å
point 5
DAV:  12    -0.447552704573E+03    0.12327E-05   -0.17770E-05  4448   0.302E-02
   1 F= -.44755270E+03 E0= -.44755270E+03  d E =-.294593E-30
  in kB       0.50947     0.50969     0.23434     0.02039    -0.08804    30.22243
  largest force 7.1 meV/Å
```

The last point's cell, positions and forces are:

```
  volume of cell :      632.08
      direct lattice vectors                 reciprocal lattice vectors
     6.411737445  0.069499233 -0.004552807     0.156152155 -0.016002345  0.020749328
     1.012346549  9.941839832  0.048804187    -0.001118483  0.100872352 -0.035334457
    -0.965570929  3.472886131  9.944914798     0.000076976 -0.000502352  0.100736804

 POSITION                                       TOTAL-FORCE (eV/Angst)
 -----------------------------------------------------------------------------------
      5.46131      7.07330      3.16538        -0.001786     -0.000456     -0.001764
      2.37358      8.30789      8.24768         0.001449     -0.001207     -0.001515
      2.25802      7.17203      4.94561         0.001425     -0.001491      0.000609
      0.93148      6.25826      7.23688        -0.000353     -0.003506      0.002112
      5.91653      5.45389      1.11598        -0.002033     -0.000263     -0.000160
      5.24619      7.92228      8.64669        -0.001511     -0.000416      0.000462
      3.97691      4.44365      3.52704        -0.000282      0.000388     -0.002624
      1.63848      3.90185      0.47648        -0.001352      0.000665     -0.001258
      2.49299      2.21549      2.70290         0.002765     -0.000159     -0.001994
      1.71194      4.59372      9.63506         0.000260      0.001351      0.000370
      4.63365      0.78555      1.59029         0.001402      0.001575      0.000575
      6.05634      3.12349      2.38286        -0.001796     -0.000683     -0.000837
      5.45024     10.62386      7.43506         0.001749      0.001413     -0.004433
      3.27782      5.83633      1.27544        -0.002441      0.002717     -0.000863
      4.11508      3.35283      0.60416        -0.001117      0.001973     -0.002608
      0.95893     12.67185      8.82277        -0.001118      0.000355      0.001806
      3.76337      8.77295      0.88849         0.000925     -0.000948      0.000890
      3.06920      9.75385      6.02253         0.003402      0.000158     -0.000830
      5.34278      5.42720      9.44077        -0.000499     -0.000674      0.001023
      3.24732     10.65802      9.05739         0.000499     -0.000982      0.000979
      1.37890      4.96689      3.12285        -0.001284     -0.001431      0.000683
      4.81694      7.77281      6.16123         0.002118      0.000949     -0.001007
      3.73772      3.20939      8.74353        -0.000880     -0.002763      0.005009
      5.20984     11.58659      4.74027         0.001760      0.004758      0.000258
      3.42330     12.33251      6.85559        -0.003095     -0.000046      0.005079
      3.61686      5.68162      7.45654         0.000425     -0.001082      0.000106
      6.49634      8.29175      0.84000        -0.000795      0.000449      0.003655
      6.80373      9.42050      3.86777        -0.002958      0.001083     -0.000434
      6.09020      5.19901      5.26574         0.000233      0.003746     -0.003212
      3.70880      9.58187      3.49335         0.004916     -0.000371     -0.000336
      0.48303      1.84834      4.67880         0.002184     -0.005893      0.000255
      1.75569     10.38356      1.74669         0.002116     -0.001539      0.000635
      2.81296      4.02497      2.07966        -0.000596     -0.000273     -0.000290
      6.06730      3.61264      0.49076         0.000357      0.000252      0.000557
      3.70211     10.53317      1.70103         0.000885     -0.000856      0.000308
      2.88281     12.64787      8.83617        -0.000648     -0.000431      0.000344
      6.01623      0.14114      0.16119        -0.000836      0.000563      0.000684
      5.69867      1.35815      3.20216         0.001407     -0.001473     -0.000065
      2.16260      6.37496      8.81791        -0.000195      0.000073      0.000104
      4.06416      9.20778      7.68507         0.001258     -0.001606     -0.001629
      4.86768      7.16064      1.24793        -0.001345      0.000414      0.000714
      3.30050     11.23329      4.70479        -0.000416     -0.002052     -0.003143
      5.46170      6.17687      7.38988        -0.000125      0.007032     -0.000738
      5.77940      5.04786      3.27895        -0.000922      0.000832     -0.001119
      4.07459      7.74250      4.34411         0.001051      0.000223      0.002695
      4.61698      2.67090      6.72107        -0.001093     -0.000872      0.000052
      1.11882      9.54899      9.42205        -0.000310      0.001270     -0.000526
      1.89271      5.14173      5.63897        -0.002563      0.000612      0.002134
      1.12770      7.65513      2.85904        -0.002887      0.000017     -0.000542
      1.16844      8.37078      6.38333         0.002652     -0.001397     -0.000174
 -----------------------------------------------------------------------------------
    total drift:                               -0.007461     -0.028630      0.040974
```

The levels, in eV, are:

```
on the mesh  k = 0.3333 0.0000 0.0000  highest filled 2.6650  lowest empty 6.0002
on the mesh  k = 0.3333 0.5000 0.0000  highest filled 2.6456  lowest empty 5.8644
```

The gap is 5.8644 − 2.6650 = 3.1994 eV.

Step 3:

```
point 1
DAV:  18    -0.446795243385E+03   -0.16926E-05   -0.16723E-06  2816   0.328E-02
   1 F= -.44679524E+03 E0= -.44679524E+03  d E =-.167817E-24
  in kB       0.73282     1.00174    -0.10532    -0.05030     0.09096    40.35298
  largest force 113.4 meV/Å
point 2
DAV:  19    -0.446810833155E+03   -0.15884E-05   -0.65926E-06  3048   0.406E-02
   1 F= -.44681083E+03 E0= -.44681083E+03  d E =-.290001E-14
  in kB       0.86435     1.05425     1.12379     0.02597    -0.05301    40.81864
  largest force 24.8 meV/Å
point 3
DAV:  14    -0.446816336768E+03   -0.16852E-05   -0.49051E-06  2904   0.548E-02
   1 F= -.44681634E+03 E0= -.44681634E+03  d E =-.234851E-13
  in kB       0.08914     0.15163     0.03667    -0.03692     0.12932    39.86385
  largest force 20.1 meV/Å
point 4
DAV:  11    -0.446814567720E+03    0.98447E-06   -0.61318E-06  3376   0.365E-02
   1 F= -.44681457E+03 E0= -.44681457E+03  d E =-.780708E-13
  in kB       1.04122     0.95203     0.77211     0.05476    -0.11069    40.13958
  largest force 11.0 meV/Å
point 5
DAV:  13    -0.446814277143E+03   -0.23157E-06   -0.64518E-06  3208   0.711E-02
   1 F= -.44681428E+03 E0= -.44681428E+03  d E =-.736078E-13
  in kB       1.97750     1.91200     1.71666     0.10147    -0.23351    40.08865
  largest force 11.5 meV/Å
point 6
DAV:  15    -0.446808846830E+03   -0.11801E-05   -0.45378E-06  2768   0.344E-02
   1 F= -.44680885E+03 E0= -.44680885E+03  d E =-.233345E-13
  in kB      -3.49914    -3.48374    -3.89949     0.23428    -0.49950    39.61826
  largest force 63.0 meV/Å
point 7
DAV:  16    -0.446815190090E+03    0.12261E-05   -0.22414E-06  2624   0.191E-02
   1 F= -.44681519E+03 E0= -.44681519E+03  d E =-.318069E-12
  in kB      -0.47953    -0.47601    -0.74416     0.11611    -0.19321    39.92297
  largest force 21.4 meV/Å
point 8
DAV:  16    -0.446816723529E+03   -0.70399E-06   -0.13663E-06  2432   0.198E-02
   1 F= -.44681672E+03 E0= -.44681672E+03  d E =-.550270E-12
  in kB      -0.29610    -0.16108    -0.53417     0.10524    -0.09200    39.61634
  largest force 17.1 meV/Å
point 9
DAV:  10    -0.446817484105E+03   -0.14850E-05   -0.91781E-06  3488   0.391E-02
   1 F= -.44681748E+03 E0= -.44681748E+03  d E =-.115608E-11
  in kB      -0.08933    -0.05583    -0.37007     0.09998    -0.10350    39.58951
  largest force 18.2 meV/Å
point 10
DAV:  13    -0.446815303480E+03    0.14286E-05   -0.64941E-06  3720   0.767E-02
   1 F= -.44681530E+03 E0= -.44681530E+03  d E =-.610308E-11
  in kB      -0.25088    -0.58201    -0.69940     0.10838     0.01946    39.42407
  largest force 63.0 meV/Å
point 11
DAV:  13    -0.446817377981E+03   -0.15138E-05   -0.73203E-06  3296   0.551E-02
   1 F= -.44681738E+03 E0= -.44681738E+03  d E =-.904022E-11
  in kB       0.45725     0.39571     0.12505     0.08863    -0.01971    39.60920
  largest force 20.1 meV/Å
point 12
DAV:  12    -0.446816798288E+03    0.23581E-05   -0.21897E-06  2480   0.295E-02
   1 F= -.44681680E+03 E0= -.44681680E+03  d E =-.874366E-32
  in kB       0.64178     0.49417     0.32984     0.07308    -0.06277    39.68410
  largest force 24.6 meV/Å
point 13
DAV:   9    -0.446816905919E+03    0.25677E-06   -0.99686E-06  3472   0.501E-02
   1 F= -.44681691E+03 E0= -.44681691E+03  d E =-.240251E-31
  in kB       1.26424     1.18171     1.01129     0.05335    -0.14278    39.59326
  largest force 15.4 meV/Å
point 14
DAV:  15    -0.446817269963E+03   -0.21942E-05   -0.16557E-05  3992   0.264E-02
   1 F= -.44681727E+03 E0= -.44681727E+03  d E =-.319119E-31
  in kB       0.15170     0.20046    -0.06377     0.07630    -0.22974    39.44682
  largest force 27.7 meV/Å
point 15
DAV:  15    -0.446816526306E+03    0.51117E-06   -0.23846E-06  2432   0.276E-02
   1 F= -.44681653E+03 E0= -.44681653E+03  d E =-.637499E-31
  in kB       0.20808     0.27814    -0.04631     0.12241    -0.12551    39.47729
  largest force 15.2 meV/Å
```

The last point's cell, positions and forces are:

```
  volume of cell :      637.59
      direct lattice vectors                 reciprocal lattice vectors
     6.373186261  0.087976024 -0.003599041     0.157156041 -0.016834506  0.028809245
     1.032161841  9.930744412  0.172469063    -0.001421080  0.101471289 -0.036056597
    -1.476851722  3.586788042 10.152226302     0.000079855 -0.001729793  0.099123316

 POSITION                                       TOTAL-FORCE (eV/Angst)
 -----------------------------------------------------------------------------------
      5.31134      7.06898      3.30406        -0.002471      0.004858     -0.000594
      1.86420      8.46913      8.49208        -0.004145      0.000834     -0.002630
      1.99010      7.23178      5.11759        -0.002378      0.004039      0.001950
      0.55836      6.34278      7.40550        -0.000601      0.000937      0.002548
      5.84685      5.48664      1.18647         0.001125     -0.002953      0.000140
      4.73043      8.08126      8.87577        -0.001107      0.002875     -0.000690
      3.88988      4.38944      3.60541        -0.005571     -0.003706      0.001733
      1.60196      3.94055      0.52711         0.000553     -0.001017     -0.000553
      2.42031      2.20875      2.71222        -0.004476     -0.001907     -0.001589
      1.15776      4.74562      9.84850        -0.000152      0.000502      0.000970
      4.53378      0.81951      1.62676        -0.001607      0.002107     -0.000810
      5.96356      3.13691      2.42158         0.001232      0.002131     -0.003579
      4.98666     10.75873      7.75164         0.001092      0.002034      0.006246
      3.19848      5.84985      1.37102         0.000877      0.000271      0.001902
      4.06630      3.38763      0.63560        -0.000877     -0.000257      0.001017
      0.42158     12.81879      9.13846        -0.001170      0.003472      0.000061
      3.69315      8.78674      0.99663        -0.002516      0.001090      0.002747
      2.81159      9.78593      6.20390         0.003134     -0.003358      0.001635
      4.82380      5.58992      9.71276         0.002507      0.001031     -0.000971
      2.74221     10.79305      9.39473        -0.001461      0.001456      0.002268
      1.30398      4.95980      3.23324         0.001536     -0.004254     -0.001135
      4.56909      7.75702      6.29686         0.010510     -0.002409     -0.010759
      3.18290      3.41198      8.95243         0.000741      0.003627     -0.001324
      5.00314     11.60062      5.00073        -0.001946      0.000618      0.001858
      2.91153     12.41861      7.25674        -0.003608      0.003275     -0.002264
      3.20840      5.87868      7.72562        -0.002470      0.004052      0.003550
      6.40709      8.31282      0.95370        -0.002180      0.003911      0.002101
      0.27740      9.37712      4.00142        -0.004386     -0.006729     -0.004291
      5.91496      5.15593      5.34468         0.013289     -0.004657     -0.000602
      3.62053      9.54563      3.63226        -0.000562     -0.000874     -0.001095
      0.35245      1.88697      4.69453        -0.003888     -0.005092      0.002986
      1.71134     10.35346      1.90645        -0.000253      0.003863     -0.005653
      2.72320      4.04284      2.15791        -0.002284      0.000986     -0.001708
      6.00924      3.65647      0.54475         0.000259     -0.000286      0.000594
      3.62960     10.53204      1.81777         0.000356     -0.002413      0.000967
      2.35043     12.78670      9.17087        -0.001478     -0.003704      0.002707
      5.94172      0.17871      0.19926         0.001064     -0.002423      0.001771
      5.44750      1.43898      3.30516         0.000599      0.000622      0.000546
      1.70659      6.51199      9.03365         0.000001      0.001020     -0.001986
      3.53959      9.42653      8.01971         0.002724     -0.004258     -0.005190
      4.78336      7.17678      1.38018        -0.001368     -0.000508      0.001098
      3.13712     11.14931      4.77171         0.004853      0.000844      0.002658
      5.06608      6.33017      7.69070        -0.001827      0.003277     -0.000777
      5.67313      5.03726      3.35841         0.002116      0.004298      0.007662
      3.87744      7.68304      4.48915         0.001147     -0.002011      0.002661
      4.05113      2.84280      6.93962         0.003447     -0.000962     -0.000254
      0.56962      9.66006      9.68535         0.001252     -0.003328      0.002548
      1.63098      5.22452      5.85653        -0.006644      0.000723     -0.003967
      1.02667      7.65792      3.02337         0.000990     -0.005478     -0.003640
      0.80684      8.47221      6.51510         0.006020      0.003828     -0.000863
 -----------------------------------------------------------------------------------
    total drift:                               -0.015263     -0.003602     -0.020167
```

The levels, in eV, are:

```
on the mesh  k = 0.0000 0.5000 0.5000  highest filled 2.5405  lowest empty 5.8628
on the mesh  k = 0.3333 0.5000 0.0000  highest filled 2.5197  lowest empty 5.6953
```

The gap is 5.6953 − 2.5405 = 3.1548 eV.

Step 4:

```
point 1
DAV:  16    -0.445925357080E+03   -0.22654E-05   -0.14180E-06  2816   0.220E-02
   1 F= -.44592536E+03 E0= -.44592536E+03  d E =-.111651E-24
  in kB       0.92053     1.53170     0.72849    -0.11551     0.02602    44.13367
  largest force 148.2 meV/Å
point 2
DAV:  55    -0.445951306277E+03    0.38530E-06   -0.29856E-06  2376   0.205E-02
   1 F= -.44595131E+03 E0= -.44595131E+03  d E =-.550397E-23
  in kB       5.38226     5.32741     5.20859     0.11221    -0.52931    45.19069
  largest force 60.6 meV/Å
point 3
DAV:  15    -0.445957761671E+03   -0.12664E-05   -0.23507E-06  2696   0.265E-02
   1 F= -.44595776E+03 E0= -.44595776E+03  d E =-.779103E-21
  in kB      -3.87214    -4.16411    -3.89590    -0.01163    -0.26075    44.12168
  largest force 62.8 meV/Å
point 4
DAV:  19    -0.445959632043E+03   -0.16612E-05   -0.71244E-06  2792   0.312E-02
   1 F= -.44595963E+03 E0= -.44595963E+03  d E =-.135129E-21
  in kB      -1.30746    -1.36705    -1.50123    -0.04897    -0.02125    44.03095
  largest force 23.6 meV/Å
point 5
DAV:  21    -0.445954246987E+03   -0.90338E-07   -0.32941E-06  2488   0.256E-02
   1 F= -.44595425E+03 E0= -.44595425E+03  d E =-.499555E-22
  in kB       1.23961     1.31805     0.92358    -0.08157     0.11411    44.40200
  largest force 32.3 meV/Å
point 6
DAV:  19    -0.445958218587E+03   -0.16158E-06   -0.15815E-05  3584   0.364E-02
   1 F= -.44595822E+03 E0= -.44595822E+03  d E =-.643669E-21
  in kB       1.46277     1.44559     1.04614    -0.00355    -0.08181    44.17209
  largest force 12.3 meV/Å
point 7
DAV:  11    -0.445958203401E+03   -0.62565E-06   -0.44339E-06  2992   0.320E-02
   1 F= -.44595820E+03 E0= -.44595820E+03  d E =-.121688E-20
  in kB      -0.11562    -0.16250    -0.44941    -0.02354    -0.16025    44.25266
  largest force 13.1 meV/Å
point 8
DAV:  11    -0.445956755216E+03   -0.60973E-06   -0.53057E-06  3344   0.521E-02
   1 F= -.44595676E+03 E0= -.44595676E+03  d E =-.225887E-20
  in kB       0.29493     0.27827     0.04584    -0.03543    -0.23345    44.39138
  largest force 27.2 meV/Å
point 9
DAV:  11    -0.445957792565E+03    0.11903E-05   -0.60174E-06  3288   0.406E-02
   1 F= -.44595779E+03 E0= -.44595779E+03  d E =-.239888E-20
  in kB      -0.00097    -0.01947    -0.23768     0.01291    -0.16440    44.29894
  largest force 9.6 meV/Å
```

The last point's cell, positions and forces are:

```
  volume of cell :      645.91
      direct lattice vectors                 reciprocal lattice vectors
     6.343301698  0.069776465 -0.001864002     0.157844118 -0.016967259  0.036987385
     0.989114230  9.974739963  0.354665166    -0.001129677  0.101697093 -0.037456959
    -2.019078538  3.791835797 10.355874934     0.000067100 -0.003485948  0.097853019

 POSITION                                       TOTAL-FORCE (eV/Angst)
 -----------------------------------------------------------------------------------
      5.12671      7.06268      3.43639        -0.000197      0.004477      0.002666
      1.24470      8.74793      8.79803        -0.000123     -0.001282     -0.002719
      1.67453      7.32853      5.29996        -0.000135      0.003584      0.001976
      0.13643      6.53080      7.61480        -0.001531     -0.002305     -0.001758
      5.72874      5.53027      1.24758         0.000449      0.001970     -0.001535
      4.15636      8.32815      9.10570        -0.000835      0.002025     -0.001809
      3.72963      4.39460      3.74689        -0.001475      0.005660      0.002693
      1.50985      3.99059      0.63675         0.000343     -0.000211     -0.000567
      2.36755      2.20412      2.74761         0.000235     -0.000596      0.000820
      0.57145      4.98378     10.06365        -0.000252      0.000654      0.000572
      4.46396      0.84881      1.64262        -0.000310      0.000655     -0.000173
      5.81655      3.16967      2.50421        -0.001302      0.001982     -0.001750
      4.40054     11.00538      8.15818         0.000624      0.000228      0.000916
      3.07664      5.86341      1.51367        -0.001826      0.001231     -0.001655
      3.98066      3.42092      0.68545         0.000541     -0.000200      0.000696
     -0.23549     13.15180      9.48701         0.000875      0.001664     -0.000955
      3.56789      8.85570      1.16841        -0.000295      0.000247      0.000351
      2.56683      9.83502      6.47897         0.001322     -0.002642     -0.001311
      4.24000      5.84673      9.98359        -0.000271      0.000900      0.001832
      2.12254     11.06622      9.79705        -0.000579      0.001667     -0.000748
      1.15525      4.98675      3.37645         0.000949      0.001260     -0.000057
      4.37087      7.75037      6.35101         0.000607     -0.000215     -0.000269
      2.58941      3.70993      9.12942         0.001017      0.002353     -0.001614
      4.88714     11.59863      5.23263        -0.002662      0.000419      0.004612
      2.26698     12.61974      7.71544        -0.000047     -0.001329     -0.000286
      2.74086      6.22775      7.97538         0.000332      0.001849      0.001237
      6.26215      8.38761      1.10838        -0.000546      0.001130     -0.000087
      0.13108      9.41541      4.13586        -0.001477     -0.000355     -0.001181
     -0.67951      5.08152      5.48732        -0.003526     -0.002695      0.002585
      3.49273      9.54249      3.81557         0.000292     -0.001736      0.000125
      0.34367      1.85664      4.69274         0.000673     -0.001285     -0.001026
      1.62023     10.41972      2.10320        -0.001383      0.000474      0.000080
      2.57104      4.07148      2.30004        -0.002048      0.002590     -0.001704
      5.90743      3.69530      0.62713        -0.001866      0.001292      0.000511
      3.52348     10.59550      2.00888         0.000040      0.001059     -0.000437
      1.70073     13.07200      9.57175         0.001305     -0.000704      0.001310
      5.85774      0.21772      0.23293         0.000612     -0.000342      0.000604
      5.31070      1.45852      3.38345         0.003457     -0.001337     -0.000649
      1.19312      6.75859      9.27561        -0.000486     -0.001049     -0.001494
      2.90043      9.74760      8.43243        -0.000803     -0.004471      0.001931
      4.64598      7.21004      1.51912         0.000775      0.000332     -0.000603
      3.05606     11.10166      4.97782         0.000009      0.002114     -0.001523
      4.62156      6.58096      7.99667         0.000375     -0.002650      0.002072
      5.51070      5.03246      3.48573        -0.003104      0.000910     -0.002033
      3.62345      7.64422      4.59109         0.002635      0.000215     -0.001847
      3.45631      3.05487      7.18903        -0.001556      0.001222      0.000490
     -0.08170      9.87084     10.00789         0.002658     -0.002264      0.003360
      1.29690      5.39613      6.14579         0.006072     -0.006708     -0.003090
      0.87092      7.67672      3.19350        -0.000902     -0.007820      0.000481
      0.41308      8.66369      6.65237         0.003339     -0.001967      0.000957
 -----------------------------------------------------------------------------------
    total drift:                               -0.012881     -0.035578     -0.004081
```

The levels, in eV, are:

```
on the mesh  k = 0.0000 0.5000 0.0000  highest filled 2.3993  lowest empty 5.6270
on the mesh  k = 0.3333 0.5000 0.0000  highest filled 2.3704  lowest empty 5.4296
```

The gap is 5.4296 − 2.3993 = 3.0303 eV.

Step 5:

```
point 1
DAV:  15    -0.444722051310E+03    0.19527E-05   -0.24281E-06  2816   0.245E-02
   1 F= -.44472205E+03 E0= -.44472205E+03  d E =-.116000E-19
  in kB       0.15858    -0.41868     9.71831     3.95459    -0.65784    70.69913
  largest force 508.4 meV/Å
point 2
DAV:  31    -0.444933462642E+03    0.82904E-06   -0.11916E-05  3568   0.277E-02
   1 F= -.44493346E+03 E0= -.44493346E+03  d E =-.295992E-26
  in kB       1.67143     1.30068     4.06969     0.17599     0.94056    52.64376
  largest force 158.3 meV/Å
point 3
DAV:  15    -0.444980211553E+03   -0.11355E-05   -0.62379E-06  3056   0.512E-02
   1 F= -.44498021E+03 E0= -.44498021E+03  d E =-.116819E-20
  in kB       0.90889     0.39283    -1.61405    -0.22552     0.49231    46.52954
  largest force 240.1 meV/Å
point 4
DAV:  17    -0.445066667496E+03   -0.21525E-05   -0.34987E-06  2856   0.306E-02
   1 F= -.44506667E+03 E0= -.44506667E+03  d E =-.511725E-16
  in kB       2.00942     0.45685    -5.21667     0.11665    -0.29558    39.44443
  largest force 399.3 meV/Å
point 5
DAV:  15    -0.445222541982E+03   -0.79443E-06   -0.74466E-06  3344   0.385E-02
   1 F= -.44522254E+03 E0= -.44522254E+03  d E =-.681194E-19
  in kB       1.98876     0.23996    -5.33121     0.34488    -0.58473    34.12287
  largest force 352.7 meV/Å
point 6
DAV:  17    -0.445370558414E+03    0.35828E-06   -0.19774E-06  2728   0.252E-02
   1 F= -.44537056E+03 E0= -.44537056E+03  d E =-.195089E-20
  in kB       1.86274    -0.61226    -2.67777     0.67960    -0.62433    30.86297
  largest force 283.9 meV/Å
point 7
DAV:  16    -0.445443167005E+03   -0.10296E-05   -0.21856E-06  2816   0.249E-02
   1 F= -.44544317E+03 E0= -.44544317E+03  d E =-.156398E-25
  in kB       0.59213     0.79103    -2.47027    -0.18841     0.20307    28.22158
  largest force 704.5 meV/Å
point 8
DAV:  15    -0.445450470647E+03    0.11665E-05   -0.10135E-05  3496   0.422E-02
   1 F= -.44545047E+03 E0= -.44545047E+03  d E =-.413907E-28
  in kB      -1.32394     0.48966     7.52425     1.94339    -0.87228    31.56596
  largest force 404.8 meV/Å
point 9
DAV:  17    -0.445502122678E+03   -0.17604E-05   -0.23539E-06  2624   0.293E-02
   1 F= -.44550212E+03 E0= -.44550212E+03  d E =-.668590E-13
  in kB      -1.88332    -0.99133    -3.16602     0.69041    -1.59018    27.28105
  largest force 672.4 meV/Å
point 10
DAV:  16    -0.445513244214E+03    0.11404E-05   -0.57107E-06  3296   0.694E-02
   1 F= -.44551324E+03 E0= -.44551324E+03  d E =-.657461E-21
  in kB       0.83741    -0.45820    -2.65922    -0.21811     1.32621    26.65130
  largest force 707.1 meV/Å
point 11
DAV:  17    -0.445563731776E+03    0.16518E-05   -0.31867E-06  2864   0.393E-02
   1 F= -.44556373E+03 E0= -.44556373E+03  d E =-.343543E-21
  in kB      -0.37424    -1.42864    -1.64539     1.83835    -0.12210    26.91911
  largest force 394.7 meV/Å
point 12
DAV:  19    -0.445557902781E+03    0.40550E-06   -0.15541E-05  3840   0.428E-02
   1 F= -.44555790E+03 E0= -.44555790E+03  d E =-.487332E-31
  in kB       0.62780     1.64502     3.46502    -0.47950    -2.43740    27.48263
  largest force 655.6 meV/Å
point 13
DAV:  18    -0.445598506119E+03    0.16894E-05   -0.21420E-06  2624   0.207E-02
   1 F= -.44559851E+03 E0= -.44559851E+03  d E =-.111929E-23
  in kB       1.59966     1.18991     0.12644     1.13967    -0.80828    26.06367
  largest force 231.3 meV/Å
point 14
DAV:  13    -0.445612340141E+03    0.13382E-05   -0.10423E-05  3840   0.982E-02
   1 F= -.44561234E+03 E0= -.44561234E+03  d E =-.643232E-25
  in kB       1.10235     0.48361     0.22793     0.23300    -0.68806    25.83368
  largest force 197.6 meV/Å
point 15
DAV:  17    -0.445621426685E+03    0.13524E-05   -0.29055E-06  2648   0.271E-02
   1 F= -.44562143E+03 E0= -.44562143E+03  d E =-.167427E-22
  in kB       1.29655     0.71422     0.57766    -0.30708    -0.87263    25.54306
  largest force 116.5 meV/Å
point 16
DAV:  36    -0.445630288915E+03    0.14050E-05   -0.24185E-06  2240   0.267E-02
   1 F= -.44563029E+03 E0= -.44563029E+03  d E =-.304455E-20
  in kB      -2.54639    -2.72789    -2.37508    -0.29011    -0.29552    25.06339
  largest force 169.5 meV/Å
point 17
DAV:  16    -0.445602779314E+03    0.10777E-05   -0.33174E-06  2888   0.385E-02
   1 F= -.44560278E+03 E0= -.44560278E+03  d E =-.892772E-23
  in kB       3.11959     4.08261     3.83410    -0.66914     0.02701    24.76952
  largest force 136.6 meV/Å
point 18
DAV:  17    -0.445630291586E+03   -0.19247E-06   -0.31569E-06  2624   0.198E-02
   1 F= -.44563029E+03 E0= -.44563029E+03  d E =-.326819E-21
  in kB       2.02393     1.92994     1.90803    -0.02202    -0.20228    24.96069
  largest force 71.3 meV/Å
```

The last point's cell, positions and forces are:

```
  volume of cell :      648.63
      direct lattice vectors                 reciprocal lattice vectors
     6.377982533  0.079276211 -0.001630764     0.157017772 -0.017441238  0.045335301
     0.990604851  9.936154811  0.391665628    -0.001280707  0.102259258 -0.037774930
    -2.579655324  3.809553290 10.400174826     0.000072851 -0.003853770  0.097581924

 POSITION                                       TOTAL-FORCE (eV/Angst)
 -----------------------------------------------------------------------------------
      5.33235      7.00816      3.35974         0.020061     -0.007769      0.000418
      0.49905      8.85536      8.67870         0.010800     -0.011837      0.007363
      0.58054      7.27109      5.64524        -0.000584      0.027092     -0.061835
     -0.71729      6.50177      7.81469         0.011518      0.004861     -0.000827
      5.82419      5.53728      1.04107        -0.004309      0.004794      0.000668
      3.50309      8.32560      9.02221         0.003457      0.001774      0.002519
      3.64851      4.67377      3.64383        -0.025179      0.018757     -0.005502
      1.48594      3.95484      0.54653         0.003995     -0.005188     -0.005242
      2.49757      2.28991      2.71456         0.003896      0.001641      0.004174
      0.08275      4.99269     10.15917         0.000076      0.006580      0.000004
      4.63097      0.88357      1.67403        -0.012358      0.001476      0.008252
      5.80296      3.23199      2.46548        -0.007342      0.007098      0.006851
      3.75584     11.02663      8.25051        -0.001454     -0.000180      0.009707
      3.05970      5.95673      1.44131         0.008385      0.009953      0.003535
      3.95258      3.53655      0.66352         0.001313      0.002754      0.000751
     -0.72868     13.08866      9.69257        -0.012947     -0.001085      0.003138
      3.82081      8.82785      1.27241         0.003600     -0.000405      0.006827
      2.35486      9.77531      6.37233         0.001539      0.001196     -0.010736
      3.69037      5.81428     10.03903        -0.001747      0.006994     -0.000494
      1.55003     11.04169      9.84124        -0.001436     -0.004244     -0.000068
      1.09418      5.11073      3.28374         0.010767      0.004461     -0.003783
      3.59350      7.10201      6.03039        -0.012978     -0.002703     -0.029925
      2.13574      3.55418      9.34749        -0.006616      0.000489      0.003428
      4.95147     11.63177      5.26029         0.007398      0.006693     -0.001980
      1.67254     12.67039      7.88902         0.002898     -0.000213     -0.005267
      1.92681      6.35910      8.27365        -0.012631     -0.005729      0.009646
      6.67543      8.28591      1.45139         0.008902      0.009164     -0.001844
      0.22283      9.45642      4.23407        -0.000557      0.003387      0.002185
     -1.00061      4.70970      5.50611        -0.026070     -0.012007      0.017800
      3.75161      9.55686      3.85102         0.008029      0.009623     -0.006935
      0.50805      2.02835      4.61404         0.012722      0.001236     -0.001270
      1.79782     10.40260      2.20649         0.000986      0.003282      0.009822
      2.53953      4.15549      2.23205        -0.006664     -0.004830     -0.005302
      5.88649      3.68555      0.54117         0.004248     -0.000190     -0.001695
      2.70071      0.66896      1.69820        -0.007770     -0.002245      0.001288
      1.18708     13.07898      9.74177        -0.005901      0.002642      0.003343
      7.00444     10.12271      0.75864         0.017826     -0.010355     -0.013561
      5.40766      1.53327      3.46072         0.002950     -0.008596      0.001957
      0.31012      6.90783      9.45918        -0.008329     -0.001872     -0.002775
      2.21859      9.71913      8.30856         0.006103      0.006981     -0.015493
      4.89702      7.17568      1.43357        -0.015862     -0.016012     -0.008205
      3.13465     11.01743      5.02831        -0.020426      0.004125      0.024027
      3.79419      6.52279      8.00282         0.000100     -0.025813      0.029734
      5.52735      4.96607      3.53313         0.018301     -0.015589     -0.026922
      3.61233      7.51893      4.13447         0.028364      0.022624     -0.001844
      2.83350      3.12018      7.31859        -0.002834     -0.000121     -0.005179
     -0.65876     10.06623     10.01725        -0.007213     -0.000718      0.004342
      0.66505      5.42406      6.50638         0.044204     -0.013518      0.002536
      0.95169      7.61076      3.62446        -0.041146     -0.028217      0.050983
     -0.61863      8.55280      6.75105        -0.000084      0.009761      0.001384
 -----------------------------------------------------------------------------------
    total drift:                                0.007751      0.013648     -0.009249
```

The levels, in eV, are:

```
on the mesh  k = 0.0000 0.5000 0.0000  highest filled 2.4426  lowest empty 5.1822
on the mesh  k = 0.0000 0.0000 0.5000  highest filled 2.3926  lowest empty 5.0975
```

The gap is 5.0975 − 2.4426 = 2.6549 eV.

The table follows the longest of each kind of bond that the unstrained crystal has, which are the contacts within 1.2 times an atom's nearest distance and under 1 Å longer than the sum of the covalent radii, or else under 1.1 times that sum, counting only a cation's distances to anions. Together, the steps are:

| strain (%) | stress (GPa) | energy (meV/atom) | volume (Å³/atom) | space group | gap on the mesh (eV) | longest Mg–F (Å) | longest Sn–F (Å) | longest Sn–O (Å) | longest Zn–F (Å) | longest Zn–O (Å) |
| --- | --- | --- | --- | --- | --- | --- | --- | --- | --- | --- |
| 0.00 | 0.011 | 0.00 | 12.647 | P1 | 3.238 | 2.054 | 2.457 | 2.241 | 2.322 | 2.044 |
| 5.32 | 1.534 | 3.23 | 12.624 | P1 | 3.232 | 2.066 | 2.447 | 2.265 | 2.332 | 2.045 |
| 10.62 | 3.022 | 12.78 | 12.642 | P1 | 3.199 | 2.090 | 2.434 | 2.291 | 2.421 | 2.053 |
| 15.88 | 3.948 | 27.50 | 12.752 | P1 | 3.155 | 2.133 | 2.467 | 2.321 | 2.757 | 2.064 |
| 21.24 | 4.430 | 44.68 | 12.918 | P1 | 3.030 | 2.240 | 2.754 | 2.356 | 3.238 | 2.098 |
| 26.91 | 2.496 | 51.23 | 12.973 | P1 | 2.655 | 2.200 | 3.237 | 2.313 | 3.732 | 3.396 |

At step 5 the atoms were still moving when the relaxation stopped, with a force of 71 meV/Å, so that row is no relaxed state. In the relaxed steps the other five stresses stay within 0.060 GPa of the unstrained cell's. The first step's rise in stress over its strain is 28.6 GPa, where the elastic tensor, calculated separately, gives 26.1 for a very small one. The work of a step is the mean of stress times volume at its two ends, times its logarithmic strain, summed over the components. Up to step 4 that comes to 44.7 meV per atom, against a rise in energy of 44.7.

The stress was at its highest in the last relaxed step, and the next step did not settle, so that stress, 4.43 GPa at a strain of 21.2%, is only a lower bound on this path's strength. By the last relaxed step a new bond has formed, Sn–O, from 2.75 Å at rest to 2.28, so the structure is rearranging and not only stretching. A contact that was no bond at rest counts as a new one once it comes from beyond 1.25 to within 1.15 times its atom's nearest distance at rest, or from beyond 1.5 to within 1.2, if it is then under 1 Å longer than the sum of the covalent radii.

### All the loads

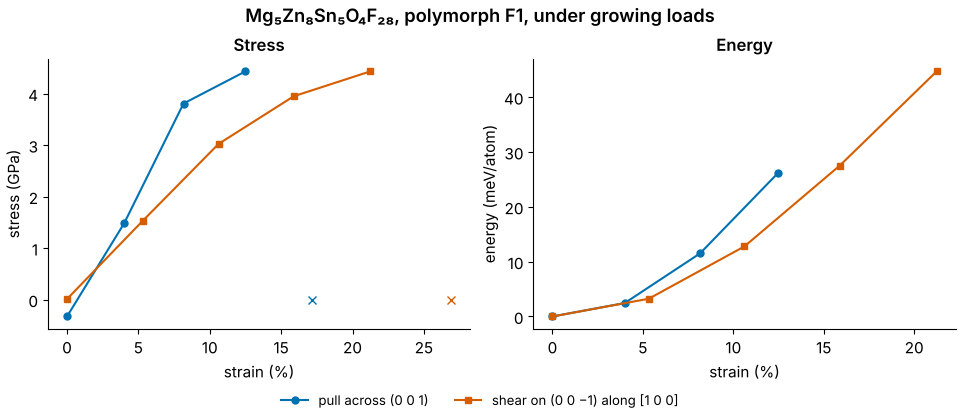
The stress (left) and the energy (right) of polymorph F1 along each load, with the other strains and the atoms relaxed at every step. A curve that ends without a peak gives only a lower bound on its strength. A cross at zero stress marks the strain of a further step, which isn't drawn since its atoms didn't settle.

In the pull across (0 0 1), the atoms were still moving when the last step stopped, with a force of 194 meV/Å. By then one Zn–F contact had come from 3.48 Å at rest to a bond's 1.97, so the structure may have been changing into another. In the shear on (0 0 −1) along [1 0 0], the atoms were still moving when the last step stopped, with a force of 71 meV/Å. By then one Sn–O contact had come from 2.75 Å at rest to a bond's 2.08, so the structure may have been changing into another. These strengths are for a perfect crystal at 0 K, with its symmetry kept, and along these loads alone. The weakest direction may be another, and vibrations and flaws would lower them all. Their ranges come from the steps' size alone, and leave out the k-mesh and the functional's error.
